# Simulated properties of Cs6KTlZn6Au4Cl24, polymorph F2

The nominal charges in Cs6KTlZn6Au4Cl24 are Cs +1, K +1, Tl +1, Zn +2, Au +1 and Cl -1. A structure search gave the polymorphs and their orderings their names. “The learned potential” is the interatomic potential of that search. Our DFT code, like VASP, is a plane-wave DFT code. These logs supplement a report on the compound, whose other calculations supply the inputs that aren't derived here.

F2-1, one ordering of polymorph F2, as relaxed in r²SCAN+rVV10 with no U, in fractional coordinates:
P1; a 9.576, b 10.070, c 13.556, α 81.1, β 77.4, γ 89.6
Cs 0.777 0.234 0.008
Cs 0.050 0.818 0.966
Cs 0.191 0.979 0.304
Cs 0.990 0.499 0.581
Cs 0.449 0.430 0.348
Cs 0.485 0.533 0.700
K 0.710 0.040 0.691
Tl 0.088 0.403 0.139
Zn 0.511 0.847 0.017
Zn 0.846 0.246 0.400
Zn 0.166 0.150 0.682
Zn 0.624 0.914 0.430
Zn 0.342 0.170 0.900
Zn 0.257 0.815 0.597
Au 0.792 0.631 0.864
Au 0.737 0.876 0.180
Au 0.423 0.496 0.033
Au 0.897 0.685 0.309
Cl 0.777 0.723 0.702
Cl 0.287 0.707 0.461
Cl 0.162 0.681 0.741
Cl 0.945 0.198 0.756
Cl 0.809 0.557 0.029
Cl 0.528 0.756 0.181
Cl 0.411 0.701 0.933
Cl 0.716 0.935 0.923
Cl 0.171 0.318 0.917
Cl 0.563 0.250 0.836
Cl 0.423 0.294 0.134
Cl 0.332 0.001 0.042
Cl 0.083 0.299 0.376
Cl 0.705 0.316 0.536
Cl 0.781 0.328 0.255
Cl 0.122 0.675 0.211
Cl 0.521 0.053 0.330
Cl 0.937 0.010 0.158
Cl 0.836 0.008 0.446
Cl 0.679 0.687 0.423
Cl 0.489 0.885 0.597
Cl 0.294 0.027 0.789
Cl 0.130 0.004 0.571
Cl 0.299 0.327 0.597
Cs has 7 to 9 Cl at 3.33–3.99 Å (uncounted ones from 4.07); K has 7 Cl at 3.11–3.34 Å; Tl has 6 Cl at 3.05–3.57 Å; Zn has 4 Cl at 2.18–2.37 Å; Au has 2 Cl at 2.27–2.34 Å.
By those neighbours, the Cs polyhedra share corners, edges and faces with one another and form a three-dimensional network; no two K share an anion; no two Tl share an anion; the Zn polyhedra share corners with one another and form isolated groups; no two Au share an anion. All the bonds between cations and anions together form a three-dimensional network.

F2-2, an ordering of polymorph F2, as relaxed in r²SCAN+rVV10 with no U, in fractional coordinates:
P1; a 9.550, b 10.078, c 13.587, α 81.6, β 77.4, γ 88.2
Cs 0.764 0.235 0.014
Cs 0.062 0.813 0.968
Cs 0.189 0.967 0.305
Cs 0.992 0.502 0.575
Cs 0.445 0.427 0.349
Cs 0.491 0.534 0.691
K 0.081 0.393 0.145
Tl 0.716 0.045 0.695
Zn 0.522 0.850 0.014
Zn 0.846 0.241 0.400
Zn 0.162 0.151 0.683
Zn 0.620 0.915 0.429
Zn 0.334 0.172 0.903
Zn 0.255 0.815 0.598
Au 0.802 0.625 0.869
Au 0.741 0.873 0.177
Au 0.428 0.511 0.023
Au 0.899 0.681 0.307
Cl 0.777 0.715 0.709
Cl 0.287 0.704 0.463
Cl 0.165 0.680 0.741
Cl 0.942 0.212 0.757
Cl 0.828 0.553 0.031
Cl 0.536 0.754 0.176
Cl 0.429 0.713 0.920
Cl 0.728 0.937 0.925
Cl 0.157 0.316 0.931
Cl 0.554 0.253 0.838
Cl 0.409 0.312 0.128
Cl 0.340 0.005 0.043
Cl 0.083 0.288 0.377
Cl 0.706 0.319 0.535
Cl 0.779 0.325 0.256
Cl 0.126 0.664 0.211
Cl 0.516 0.054 0.327
Cl 0.937 0.008 0.157
Cl 0.834 0.005 0.442
Cl 0.680 0.689 0.419
Cl 0.486 0.888 0.595
Cl 0.288 0.030 0.792
Cl 0.118 0.002 0.577
Cl 0.299 0.321 0.597
Cs has 7 to 9 Cl at 3.34–3.95 Å; K has 6 Cl at 3.00–3.39 Å; Tl has 7 Cl at 3.10–3.45 Å; Zn has 4 Cl at 2.19–2.37 Å; Au has 2 Cl at 2.27–2.34 Å.
By those neighbours, the Cs polyhedra share corners, edges and faces with one another and form a three-dimensional network; no two K share an anion; no two Tl share an anion; the Zn polyhedra share corners with one another and form isolated groups; no two Au share an anion. All the bonds between cations and anions together form a three-dimensional network.

A calculation below may use another cell or other axes, or relax the structure again.

## Charges and bonding of Cs6KTlZn6Au4Cl24 in polymorph F2

Values are for ordering F2-1 (P1) alone. It stands for 94% of this polymorph's weight at 300 K, which includes any orderings that have no DFT of their own.

Bader's analysis divides space at the surfaces across which the electron density has no gradient, so that each nucleus has a basin. The basins were found in the density of all electrons, rebuilt from the projector-augmented waves, with the weights of Yu and Trinkle in critic2. The smooth valence density was then added up in them, since a grid can't resolve the cusps at the nuclei.

The cell has 42 atoms, and these vectors in Å, which fix the axes x, y and z and all fractional coordinates: a₁ = (9.5762, -0.0056, -0.0065); a₂ = (0.0728, 10.0701, 0.0557); a₃ = (2.9737, 2.0091, 13.0724). The density is that of r²SCAN+rVV10 in VASP at 600 eV, on a 3×3×2 mesh of k-points, and is tabulated on a grid of 160×180×240 points.

```
       N       E                     dE             d eps       ncg     rms          rms(c)
DAV:   1    -0.668302782269E+03   -0.66830E+03   -0.87590E+00  7005   0.126E+01    0.800E+00
DAV:   2    -0.668271512053E+03    0.31270E-01   -0.69703E-01  8430   0.997E+00    0.540E+00
DAV:   3    -0.668260813905E+03    0.10698E-01   -0.20060E-01  8700   0.564E+00    0.142E+00
DAV:   4    -0.668264347229E+03   -0.35333E-02   -0.85107E-02  8325   0.249E+00    0.654E-01
DAV:   5    -0.668261312296E+03    0.30349E-02   -0.14908E-02  8595   0.102E+00    0.368E-01
DAV:   6    -0.668261629223E+03   -0.31693E-03   -0.58121E-03  8460   0.546E-01    0.182E-01
DAV:   7    -0.668261722863E+03   -0.93640E-04   -0.92184E-04  8670   0.250E-01    0.648E-02
DAV:   8    -0.668261709544E+03    0.13320E-04   -0.15828E-04  7815   0.120E-01    0.524E-02
DAV:   9    -0.668261686926E+03    0.22618E-04   -0.21117E-05  4200   0.474E-02    0.312E-02
DAV:  10    -0.668261678733E+03    0.81926E-05   -0.12332E-04  5640   0.515E-02
   1 F= -.66826168E+03 E0= -.66826168E+03  d E =-.880198E-26
```

This is critic2's table, with the atoms in order of atomic number. Volumes are in bohr³, each of 0.14818 Å³. The last column has the valence electrons in each basin, and the columns cp, ncp and mult, which label the sites, aren't used. Nor are Pop and Lap, the sums of the whole density and its Laplacian, which the cusps spoil.

```
* Integrated atomic properties
# Integrable properties 1 to 4
# Id   cp   ncp   Name  Z   mult     Volume            Pop             Lap          electrons
  1    1    1      Cl   17  --   2.28085797E+02  1.72863915E+01 -4.53721873E-01  7.57402847E+00
  2    2    2      Cl   17  --   2.33851918E+02  1.75127810E+01 -7.10996991E-02  7.70260558E+00
  3    3    3      Cl   17  --   2.34043660E+02  1.76507791E+01 -2.83582433E-02  7.67817601E+00
  4    4    4      Cl   17  --   2.39298279E+02  1.74352828E+01  7.40655626E-01  7.68964794E+00
  5    5    5      Cl   17  --   2.11048977E+02  1.73788269E+01 -3.34787012E-01  7.55330083E+00
  6    6    6      Cl   17  --   2.01196571E+02  1.72268731E+01 -4.53659806E-03  7.50402451E+00
  7    7    7      Cl   17  --   1.99768676E+02  1.79365707E+01 -5.69917861E-01  7.50409026E+00
  8    8    8      Cl   17  --   2.08166754E+02  1.73176162E+01  2.57803757E+00  7.66234641E+00
  9    9    9      Cl   17  --   2.45560682E+02  1.73840648E+01  5.23311434E-03  7.66068187E+00
  10   10   10     Cl   17  --   2.21957073E+02  1.80868013E+01  1.41607110E+00  7.68609010E+00
  11   11   11     Cl   17  --   2.11153339E+02  1.79845540E+01  5.12734391E-01  7.52629099E+00
  12   12   12     Cl   17  --   2.04802161E+02  1.80716477E+01 -2.68003206E-03  7.63679568E+00
  13   13   13     Cl   17  --   2.32434119E+02  1.78701551E+01 -3.04196935E-02  7.69832374E+00
  14   14   14     Cl   17  --   2.45041845E+02  1.75765473E+01 -8.06043857E-03  7.70399101E+00
  15   15   15     Cl   17  --   2.11846484E+02  1.86963338E+01  1.82669193E+00  7.66353049E+00
  16   16   16     Cl   17  --   2.15957827E+02  1.71678308E+01  2.15691190E-01  7.53030103E+00
  17   17   17     Cl   17  --   2.34331559E+02  1.73605254E+01 -1.16650015E-01  7.64399205E+00
  18   18   18     Cl   17  --   2.08550839E+02  1.82989345E+01  1.33788223E-01  7.54641890E+00
  19   19   19     Cl   17  --   2.10020672E+02  1.74778487E+01  4.79862712E-02  7.64410277E+00
  20   20   20     Cl   17  --   1.98948749E+02  1.71803116E+01 -5.59467731E-01  7.50112745E+00
  21   21   21     Cl   17  --   2.06398664E+02  1.74483982E+01  1.34910729E-01  7.64075748E+00
  22   22   22     Cl   17  --   2.08871924E+02  1.77209543E+01 -1.63927494E-01  7.64414863E+00
  23   23   23     Cl   17  --   2.25289451E+02  1.78611308E+01 -9.39862939E-01  7.62715352E+00
  24   24   24     Cl   17  --   2.37252153E+02  1.83363762E+01  1.43367676E-01  7.69279607E+00
  25   25   25     K    19  --   1.50107788E+02  1.78624963E+01  1.39876570E-01  8.12384262E+00
  26   26   26     Zn   30  --   8.39645301E+01  2.80598992E+01 -6.58368390E-02  1.08447054E+01
  27   27   27     Zn   30  --   8.57729456E+01  2.83005893E+01  3.34458348E-02  1.08551938E+01
  28   28   28     Zn   30  --   8.47423417E+01  2.79003492E+01  1.22347871E-01  1.08475532E+01
  29   29   29     Zn   30  --   8.25442731E+01  2.82916972E+01  6.93448847E-02  1.08467998E+01
  30   30   30     Zn   30  --   8.44490284E+01  2.79352558E+01 -2.35504750E-02  1.08533274E+01
  31   31   31     Zn   30  --   8.31038388E+01  2.96355657E+01 -1.34824891E-01  1.08623245E+01
  32   32   32     Cs   55  --   2.50790791E+02  5.64369834E+01 -1.60940575E+00  8.13275649E+00
  33   33   33     Cs   55  --   2.51825005E+02  5.80560345E+01 -5.15755816E-01  8.13182064E+00
  34   34   34     Cs   55  --   2.49702638E+02  5.25265027E+01  1.05512160E+00  8.12448184E+00
  35   35   35     Cs   55  --   2.68839833E+02  5.23473874E+01  7.16055768E-02  8.13012871E+00
  36   36   36     Cs   55  --   2.67834411E+02  5.24815986E+01 -1.33079714E+00  8.11292694E+00
  37   37   37     Cs   55  --   2.54058128E+02  5.26865613E+01  7.06062580E-01  8.12795793E+00
  38   38   38     Au   79  --   2.16973128E+02  7.38456228E+01  4.33985781E-03  1.87311616E+01
  39   39   39     Au   79  --   1.78994283E+02  7.96940971E+01 -2.13953096E+00  1.86940857E+01
  40   40   40     Au   79  --   2.02560414E+02  7.60217256E+01 -1.19246427E+00  1.87040250E+01
  41   41   41     Au   79  --   2.13785530E+02  7.45834779E+01  2.84898843E-02  1.86988316E+01
  42   42   42     Tl   81  --   2.17168005E+02  7.63744196E+01  3.09853285E-01  1.42633540E+01
------------------------------------------------------------------------------------------------
  Sum                            8.50109509E+03  1.31730780E+03  9.61597468E-12  3.93999999E+02
```

critic2 took 18.8 s, reading the grids included, with 16 threads (Intel(R) Xeon(R) Processor).

The basins hold 394.000 of the cell's 394 valence electrons, and fill 1259.73 of its 1259.73 Å³. An atom's charge is the valence count that the calculation gives it, less the electrons N in its basin. Its radius is that of a sphere of the basin's volume.

| Site | Atoms | Fractional position | Valence | N | Charge (e) | Volume (Å³) | Radius (Å) |
| --- | --- | --- | --- | --- | --- | --- | --- |
| Cs1 | 1 | 0.777 0.234 0.008 | 9 | 8.133 | +0.867 | 37.16 | 2.07 |
| Cs2 | 1 | 0.050 0.818 0.966 | 9 | 8.132 | +0.868 | 37.32 | 2.07 |
| Cs3 | 1 | 0.191 0.979 0.304 | 9 | 8.124 | +0.876 | 37.00 | 2.07 |
| Cs4 | 1 | 0.990 0.499 0.581 | 9 | 8.130 | +0.870 | 39.84 | 2.12 |
| Cs5 | 1 | 0.449 0.430 0.348 | 9 | 8.113 | +0.887 | 39.69 | 2.12 |
| Cs6 | 1 | 0.485 0.533 0.700 | 9 | 8.128 | +0.872 | 37.65 | 2.08 |
| K | 1 | 0.710 0.040 0.691 | 9 | 8.124 | +0.876 | 22.24 | 1.74 |
| Tl | 1 | 0.088 0.403 0.139 | 15 | 14.263 | +0.737 | 32.18 | 1.97 |
| Zn1 | 1 | 0.511 0.847 0.017 | 12 | 10.845 | +1.155 | 12.44 | 1.44 |
| Zn2 | 1 | 0.846 0.246 0.400 | 12 | 10.855 | +1.145 | 12.71 | 1.45 |
| Zn3 | 1 | 0.166 0.150 0.682 | 12 | 10.848 | +1.152 | 12.56 | 1.44 |
| Zn4 | 1 | 0.624 0.914 0.430 | 12 | 10.847 | +1.153 | 12.23 | 1.43 |
| Zn5 | 1 | 0.342 0.170 0.900 | 12 | 10.853 | +1.147 | 12.51 | 1.44 |
| Zn6 | 1 | 0.257 0.815 0.597 | 12 | 10.862 | +1.138 | 12.31 | 1.43 |
| Au1 | 1 | 0.792 0.631 0.864 | 19 | 18.731 | +0.269 | 32.15 | 1.97 |
| Au2 | 1 | 0.737 0.876 0.180 | 19 | 18.694 | +0.306 | 26.52 | 1.85 |
| Au3 | 1 | 0.423 0.496 0.033 | 19 | 18.704 | +0.296 | 30.02 | 1.93 |
| Au4 | 1 | 0.897 0.685 0.309 | 19 | 18.699 | +0.301 | 31.68 | 1.96 |
| Cl1 | 1 | 0.777 0.723 0.702 | 7 | 7.574 | -0.574 | 33.80 | 2.01 |
| Cl2 | 1 | 0.287 0.707 0.461 | 7 | 7.703 | -0.703 | 34.65 | 2.02 |
| Cl3 | 1 | 0.162 0.681 0.741 | 7 | 7.678 | -0.678 | 34.68 | 2.02 |
| Cl4 | 1 | 0.945 0.198 0.756 | 7 | 7.690 | -0.690 | 35.46 | 2.04 |
| Cl5 | 1 | 0.809 0.557 0.029 | 7 | 7.553 | -0.553 | 31.27 | 1.95 |
| Cl6 | 1 | 0.528 0.756 0.181 | 7 | 7.504 | -0.504 | 29.81 | 1.92 |
| Cl7 | 1 | 0.411 0.701 0.933 | 7 | 7.504 | -0.504 | 29.60 | 1.92 |
| Cl8 | 1 | 0.716 0.935 0.923 | 7 | 7.662 | -0.662 | 30.85 | 1.95 |
| Cl9 | 1 | 0.171 0.318 0.917 | 7 | 7.661 | -0.661 | 36.39 | 2.06 |
| Cl10 | 1 | 0.563 0.250 0.836 | 7 | 7.686 | -0.686 | 32.89 | 1.99 |
| Cl11 | 1 | 0.423 0.294 0.134 | 7 | 7.526 | -0.526 | 31.29 | 1.95 |
| Cl12 | 1 | 0.332 0.001 0.042 | 7 | 7.637 | -0.637 | 30.35 | 1.94 |
| Cl13 | 1 | 0.083 0.299 0.376 | 7 | 7.698 | -0.698 | 34.44 | 2.02 |
| Cl14 | 1 | 0.705 0.316 0.536 | 7 | 7.704 | -0.704 | 36.31 | 2.05 |
| Cl15 | 1 | 0.781 0.328 0.255 | 7 | 7.663 | -0.663 | 31.39 | 1.96 |
| Cl16 | 1 | 0.122 0.675 0.211 | 7 | 7.530 | -0.530 | 32.00 | 1.97 |
| Cl17 | 1 | 0.521 0.053 0.330 | 7 | 7.644 | -0.644 | 34.72 | 2.02 |
| Cl18 | 1 | 0.937 0.010 0.158 | 7 | 7.546 | -0.546 | 30.90 | 1.95 |
| Cl19 | 1 | 0.836 0.008 0.446 | 7 | 7.644 | -0.644 | 31.12 | 1.95 |
| Cl20 | 1 | 0.679 0.687 0.423 | 7 | 7.501 | -0.501 | 29.48 | 1.92 |
| Cl21 | 1 | 0.489 0.885 0.597 | 7 | 7.641 | -0.641 | 30.59 | 1.94 |
| Cl22 | 1 | 0.294 0.027 0.789 | 7 | 7.644 | -0.644 | 30.95 | 1.95 |
| Cl23 | 1 | 0.130 0.004 0.571 | 7 | 7.627 | -0.627 | 33.38 | 2.00 |
| Cl24 | 1 | 0.299 0.327 0.597 | 7 | 7.693 | -0.693 | 35.16 | 2.03 |

For an error bar the charges were found again in r²SCAN with lighter settings: 500 eV, a 1×1×1 mesh, a grid of 144×144×192 points and no rVV10.

```
* Integrated atomic properties
# Integrable properties 1 to 4
# Id   cp   ncp   Name  Z   mult     Volume            Pop             Lap          electrons
  1    1    1      Cl   17  --   2.28112199E+02  1.80761791E+01 -7.02830983E+00  7.57589141E+00
  2    2    2      Cl   17  --   2.33520505E+02  1.73783684E+01 -2.56171764E-01  7.70439056E+00
  3    3    3      Cl   17  --   2.34242977E+02  1.75357394E+01 -2.45171996E-02  7.67949823E+00
  4    4    4      Cl   17  --   2.39821056E+02  1.75328200E+01 -8.67834651E-02  7.69091563E+00
  5    5    5      Cl   17  --   2.10835351E+02  1.71952082E+01 -8.35082044E+00  7.55517720E+00
  6    6    6      Cl   17  --   2.01251939E+02  1.78556053E+01  1.48605564E-01  7.50620903E+00
  7    7    7      Cl   17  --   1.99713971E+02  1.81747789E+01 -1.07725441E+00  7.50430256E+00
  8    8    8      Cl   17  --   2.07583967E+02  1.75562754E+01 -7.00092497E+00  7.66233266E+00
  9    9    9      Cl   17  --   2.45690398E+02  1.81228351E+01 -4.00439029E-02  7.66132704E+00
  10   10   10     Cl   17  --   2.22207811E+02  1.76708179E+01  6.52149566E-01  7.68738109E+00
  11   11   11     Cl   17  --   2.10996013E+02  1.74663698E+01 -5.62961491E-01  7.52644912E+00
  12   12   12     Cl   17  --   2.04493228E+02  1.82650776E+01  2.27845100E-01  7.63722390E+00
  13   13   13     Cl   17  --   2.32420852E+02  1.94422624E+01 -4.50407657E-02  7.69923126E+00
  14   14   14     Cl   17  --   2.45068918E+02  1.72540765E+01 -1.24752919E-01  7.70635840E+00
  15   15   15     Cl   17  --   2.11953671E+02  1.73937369E+01 -7.62966459E-01  7.66463141E+00
  16   16   16     Cl   17  --   2.16012547E+02  1.71046294E+01 -9.41410972E-02  7.53166665E+00
  17   17   17     Cl   17  --   2.34460664E+02  1.73731638E+01 -4.86970511E-01  7.64617066E+00
  18   18   18     Cl   17  --   2.08364532E+02  1.71009532E+01 -2.20594039E-02  7.54646468E+00
  19   19   19     Cl   17  --   2.10083699E+02  1.75325467E+01 -1.27217239E-02  7.64549195E+00
  20   20   20     Cl   17  --   1.98738373E+02  1.81848763E+01  7.40699910E+00  7.50181743E+00
  21   21   21     Cl   17  --   2.06932072E+02  1.70344244E+01  4.83093119E-02  7.64223660E+00
  22   22   22     Cl   17  --   2.08176372E+02  1.73190754E+01 -4.12086417E-01  7.64372636E+00
  23   23   23     Cl   17  --   2.25152510E+02  1.70752315E+01  1.22492340E-01  7.62718778E+00
  24   24   24     Cl   17  --   2.37348780E+02  1.77179152E+01  4.80892478E-01  7.69390628E+00
  25   25   25     K    19  --   1.49867842E+02  1.82665625E+01 -4.33467661E-01  8.12200266E+00
  26   26   26     Zn   30  --   8.43404427E+01  2.79505780E+01  1.10138501E-01  1.08464666E+01
  27   27   27     Zn   30  --   8.57375370E+01  2.82474904E+01 -3.94511350E-01  1.08546605E+01
  28   28   28     Zn   30  --   8.48195081E+01  2.81518285E+01 -1.18949251E-01  1.08485342E+01
  29   29   29     Zn   30  --   8.24431104E+01  2.74480707E+01 -4.17165961E-01  1.08449620E+01
  30   30   30     Zn   30  --   8.45049139E+01  2.80945651E+01  2.04427009E-01  1.08546687E+01
  31   31   31     Zn   30  --   8.28110719E+01  2.76110075E+01 -1.09438965E-01  1.08610579E+01
  32   32   32     Cs   55  --   2.50655734E+02  5.19186170E+01 -6.50250564E-01  8.13055157E+00
  33   33   33     Cs   55  --   2.52498455E+02  5.20617671E+01  4.28404718E-01  8.13043532E+00
  34   34   34     Cs   55  --   2.49825290E+02  5.22140613E+01 -2.87247065E-01  8.12065172E+00
  35   35   35     Cs   55  --   2.69004434E+02  5.21784378E+01 -6.85791524E-01  8.12870024E+00
  36   36   36     Cs   55  --   2.67830186E+02  5.32820715E+01  9.35092825E-01  8.10984359E+00
  37   37   37     Cs   55  --   2.53845921E+02  5.23095372E+01 -2.72822081E-02  8.12608260E+00
  38   38   38     Au   79  --   2.16908076E+02  1.15473025E+02  1.50005089E+01  1.87289542E+01
  39   39   39     Au   79  --   1.79011233E+02  7.56993817E+01 -6.05313536E-01  1.86917851E+01
  40   40   40     Au   79  --   2.02488740E+02  7.29431372E+01 -1.95708117E-01  1.87020781E+01
  41   41   41     Au   79  --   2.13594439E+02  7.40132732E+01  4.03343830E+00  1.86969301E+01
  42   42   42     Tl   81  --   2.17725747E+02  7.75261205E+01  5.14349238E-01  1.42616502E+01
------------------------------------------------------------------------------------------------
  Sum                            8.50109509E+03  1.33875250E+03 -8.99180730E-12  3.94000003E+02
```

critic2 took 10.5 s, reading the grids included, with 16 threads (Intel(R) Xeon(R) Processor).

Then they were found with those settings in the hybrid HSE06.

```
       N       E                     dE             d eps       ncg     rms          rms(c)
DAV:   1    -0.155025056823E+03   -0.15503E+03   -0.55797E+00   720   0.355E+01    0.302E+01
DAV:   2    -0.155136516281E+03   -0.11146E+00   -0.98908E-01   780   0.374E+00    0.263E+01
DAV:   3    -0.155129324457E+03    0.71918E-02   -0.53992E-02   840   0.206E+00    0.208E+01
DAV:   4    -0.155126505071E+03    0.28194E-02   -0.15316E-02   780   0.107E+00    0.160E+01
DAV:   5    -0.155126115696E+03    0.38938E-03   -0.20700E-03   420   0.355E-01    0.121E+01
DAV:   6    -0.155126190738E+03   -0.75042E-04   -0.24203E-03   540   0.183E-01    0.930E+00
DAV:   7    -0.155126357608E+03   -0.16687E-03   -0.90325E-04   420   0.153E-01    0.702E+00
DAV:   8    -0.155126488938E+03   -0.13133E-03   -0.63137E-04   420   0.166E-01    0.536E+00
DAV:   9    -0.155126618130E+03   -0.12919E-03   -0.62384E-04   420   0.123E-01    0.408E+00
DAV:  10    -0.155126705320E+03   -0.87190E-04   -0.35752E-04   420   0.137E-01    0.312E+00
DAV:  11    -0.155126771713E+03   -0.66393E-04   -0.27375E-04   420   0.934E-02    0.239E+00
DAV:  12    -0.155126815447E+03   -0.43734E-04   -0.15326E-04   420   0.853E-02    0.184E+00
DAV:  13    -0.155126844922E+03   -0.29475E-04   -0.10543E-04   420   0.657E-02    0.142E+00
DAV:  14    -0.155126864158E+03   -0.19236E-04   -0.63239E-05   420   0.537E-02
   1 F= -.15512686E+03 E0= -.15512686E+03  d E =-.169513E-49
```

```
* Integrated atomic properties
# Integrable properties 1 to 4
# Id   cp   ncp   Name  Z   mult     Volume            Pop             Lap          electrons
  1    1    1      Cl   17  --   2.28586040E+02  1.80843820E+01 -6.92887411E+00  7.58301877E+00
  2    2    2      Cl   17  --   2.33958818E+02  1.73818857E+01 -3.36246095E-01  7.70817533E+00
  3    3    3      Cl   17  --   2.34743978E+02  1.75406664E+01  9.73314748E-02  7.68430153E+00
  4    4    4      Cl   17  --   2.40150789E+02  1.75366598E+01 -1.31276762E-01  7.69334691E+00
  5    5    5      Cl   17  --   2.11690627E+02  1.72072327E+01 -8.28639698E+00  7.56677165E+00
  6    6    6      Cl   17  --   2.01857095E+02  1.78624668E+01  5.28014759E-02  7.51340698E+00
  7    7    7      Cl   17  --   2.00433346E+02  1.81821944E+01 -1.57330819E+00  7.51224633E+00
  8    8    8      Cl   17  --   2.08058226E+02  1.75622923E+01 -6.72696163E+00  7.66775829E+00
  9    9    9      Cl   17  --   2.46507308E+02  1.81309080E+01  6.02277726E-02  7.66981273E+00
  10   10   10     Cl   17  --   2.22666983E+02  1.76747101E+01  5.27947066E-01  7.69053401E+00
  11   11   11     Cl   17  --   2.11623361E+02  1.74773825E+01 -5.27963028E-01  7.53780376E+00
  12   12   12     Cl   17  --   2.04843467E+02  1.82675000E+01  2.35948316E-01  7.64006720E+00
  13   13   13     Cl   17  --   2.32967619E+02  1.94484964E+01  2.69292484E-02  7.70578427E+00
  14   14   14     Cl   17  --   2.45389566E+02  1.72575748E+01 -1.58357542E-01  7.70897648E+00
  15   15   15     Cl   17  --   2.12484716E+02  1.74007850E+01 -7.96366407E-01  7.67180108E+00
  16   16   16     Cl   17  --   2.16832386E+02  1.71170329E+01 -1.35931472E-02  7.54477547E+00
  17   17   17     Cl   17  --   2.35079316E+02  1.73788935E+01 -5.03329876E-01  7.65237648E+00
  18   18   18     Cl   17  --   2.08997513E+02  1.71098810E+01  4.90205743E-02  7.55568416E+00
  19   19   19     Cl   17  --   2.10489751E+02  1.75356980E+01 -1.96915223E-02  7.64867911E+00
  20   20   20     Cl   17  --   1.99304597E+02  1.81926239E+01  7.80517737E+00  7.50988086E+00
  21   21   21     Cl   17  --   2.07201102E+02  1.70371891E+01  5.51778980E-02  7.64499071E+00
  22   22   22     Cl   17  --   2.08467993E+02  1.73217471E+01 -3.78637519E-01  7.64629334E+00
  23   23   23     Cl   17  --   2.25564970E+02  1.70780243E+01  1.35374352E-01  7.62972507E+00
  24   24   24     Cl   17  --   2.37716062E+02  1.77212181E+01  4.34853818E-01  7.69653823E+00
  25   25   25     K    19  --   1.50212656E+02  1.82666983E+01 -4.78273898E-01  8.12111105E+00
  26   26   26     Zn   30  --   8.33850393E+01  2.79407907E+01  1.19817895E-01  1.08368152E+01
  27   27   27     Zn   30  --   8.47994482E+01  2.82395399E+01 -4.08101635E-01  1.08468076E+01
  28   28   28     Zn   30  --   8.39028826E+01  2.81447274E+01 -1.45175497E-01  1.08413869E+01
  29   29   29     Zn   30  --   8.15916511E+01  2.74384706E+01 -4.10902581E-01  1.08355557E+01
  30   30   30     Zn   30  --   8.36390113E+01  2.80867847E+01  2.14725417E-01  1.08469989E+01
  31   31   31     Zn   30  --   8.19690106E+01  2.76034172E+01 -1.25416252E-01  1.08536083E+01
  32   32   32     Cs   55  --   2.50413763E+02  5.19166935E+01 -6.27220532E-01  8.12786715E+00
  33   33   33     Cs   55  --   2.52406020E+02  5.20594949E+01  4.51733171E-01  8.12838797E+00
  34   34   34     Cs   55  --   2.49438112E+02  5.22117306E+01 -2.66450711E-01  8.11916212E+00
  35   35   35     Cs   55  --   2.68922121E+02  5.21763252E+01 -1.01237464E+00  8.12565340E+00
  36   36   36     Cs   55  --   2.67550950E+02  5.32800459E+01  9.29745231E-01  8.10813426E+00
  37   37   37     Cs   55  --   2.53522957E+02  5.23073807E+01 -1.72083118E-02  8.12317075E+00
  38   38   38     Au   79  --   2.15315628E+02  1.15455977E+02  1.48575020E+01  1.87123632E+01
  39   39   39     Au   79  --   1.78034433E+02  7.56860100E+01 -4.41887036E-02  1.86788102E+01
  40   40   40     Au   79  --   2.01180234E+02  7.29296364E+01 -3.21496993E-01  1.86890661E+01
  41   41   41     Au   79  --   2.12206941E+02  7.39979388E+01  3.71517075E+00  1.86825087E+01
  42   42   42     Tl   81  --   2.16988597E+02  7.75029593E+01  4.68328788E-01  1.42398469E+01
------------------------------------------------------------------------------------------------
  Sum                            8.50109509E+03  1.33875207E+03 -7.70649100E-11  3.94000003E+02
```

The error bar is the root of the sum of the squares of the two changes in each element's mean. It covers the settings and the choice between these two functionals, and not the choice of how to divide space.

| Element | First run (e) | Lighter settings (e) | HSE06 (e) | ± |
| --- | --- | --- | --- | --- |
| Cs | +0.873 | +0.876 | +0.878 | 0.003 |
| K | +0.876 | +0.878 | +0.879 | 0.002 |
| Tl | +0.737 | +0.738 | +0.760 | 0.022 |
| Zn | +1.148 | +1.148 | +1.156 | 0.008 |
| Au | +0.293 | +0.295 | +0.309 | 0.014 |
| Cl | -0.621 | -0.622 | -0.628 | 0.006 |

Hirshfeld's rule divides space otherwise. It shares the density at each point among the atoms in proportion to their free, neutral densities, and usually gives smaller charges. Here it was applied to the smooth valence density of the first run.

```
* Integrated atomic properties
# Integrable properties 1 to 4
# Id   cp   ncp   Name  Z   mult     Volume            Pop             Lap          electrons
  1    1    1      Cl   17  --   1.77341692E+02  1.69138113E+01 -6.49072366E-01  7.20366374E+00
  2    2    2      Cl   17  --   1.75883526E+02  1.70353228E+01 -9.12813609E-01  7.22747799E+00
  3    3    3      Cl   17  --   1.79578950E+02  1.71936998E+01 -8.33267325E-01  7.22324676E+00
  4    4    4      Cl   17  --   1.76233365E+02  1.69565017E+01 -8.86462327E-01  7.21328760E+00
  5    5    5      Cl   17  --   1.70333947E+02  1.70272147E+01 -5.96358948E-01  7.20337849E+00
  6    6    6      Cl   17  --   1.65021721E+02  1.68172483E+01 -5.47803471E-01  7.09590154E+00
  7    7    7      Cl   17  --   1.61227543E+02  1.75152026E+01 -5.80377511E-01  7.08437194E+00
  8    8    8      Cl   17  --   1.62210846E+02  1.68520931E+01 -8.16936169E-01  7.19928693E+00
  9    9    9      Cl   17  --   1.83832622E+02  1.69238006E+01 -8.17416861E-01  7.20187038E+00
  10   10   10     Cl   17  --   1.69770576E+02  1.76113649E+01 -8.78254028E-01  7.21303785E+00
  11   11   11     Cl   17  --   1.70210046E+02  1.76247644E+01 -6.16337963E-01  7.16834954E+00
  12   12   12     Cl   17  --   1.60137842E+02  1.75692392E+01 -8.48681492E-01  7.13610994E+00
  13   13   13     Cl   17  --   1.74743954E+02  1.73856805E+01 -9.42336969E-01  7.21575083E+00
  14   14   14     Cl   17  --   1.80826824E+02  1.70884610E+01 -9.24321840E-01  7.21834794E+00
  15   15   15     Cl   17  --   1.67603441E+02  1.82410013E+01 -8.33550042E-01  7.20967938E+00
  16   16   16     Cl   17  --   1.72456904E+02  1.68002700E+01 -6.30528410E-01  7.16427483E+00
  17   17   17     Cl   17  --   1.79671651E+02  1.69299417E+01 -7.26704831E-01  7.21517868E+00
  18   18   18     Cl   17  --   1.68274950E+02  1.79444028E+01 -6.29134251E-01  7.19399000E+00
  19   19   19     Cl   17  --   1.62711264E+02  1.69725544E+01 -8.52411005E-01  7.14054248E+00
  20   20   20     Cl   17  --   1.61027035E+02  1.67644586E+01 -5.89239467E-01  7.08690145E+00
  21   21   21     Cl   17  --   1.60681067E+02  1.69468981E+01 -8.30424863E-01  7.14109974E+00
  22   22   22     Cl   17  --   1.60485479E+02  1.72187421E+01 -8.38807960E-01  7.14341053E+00
  23   23   23     Cl   17  --   1.70035547E+02  1.73586765E+01 -8.06448664E-01  7.12617217E+00
  24   24   24     Cl   17  --   1.77964660E+02  1.78664888E+01 -8.84116720E-01  7.22512023E+00
  25   25   25     K    19  --   2.69867459E+02  1.85577598E+01  1.83365909E+00  8.81130104E+00
  26   26   26     Zn   30  --   1.39571034E+02  2.88648947E+01  8.73669249E-01  1.16492094E+01
  27   27   27     Zn   30  --   1.44076667E+02  2.91062349E+01  7.86662756E-01  1.16607122E+01
  28   28   28     Zn   30  --   1.47642861E+02  2.87065067E+01  8.04663442E-01  1.16533980E+01
  29   29   29     Zn   30  --   1.39572513E+02  2.91002771E+01  9.02587868E-01  1.16548462E+01
  30   30   30     Zn   30  --   1.42587433E+02  2.87405043E+01  8.08480169E-01  1.16582469E+01
  31   31   31     Zn   30  --   1.40685275E+02  3.04420178E+01  7.62211789E-01  1.16685795E+01
  32   32   32     Cs   55  --   3.58500889E+02  5.71448174E+01  2.04331243E+00  8.83322534E+00
  33   33   33     Cs   55  --   3.54621098E+02  5.87653624E+01  2.07799924E+00  8.83333513E+00
  34   34   34     Cs   55  --   3.61542350E+02  5.32436395E+01  2.08518724E+00  8.83416097E+00
  35   35   35     Cs   55  --   3.85641520E+02  5.30141096E+01  1.89431981E+00  8.79076708E+00
  36   36   36     Cs   55  --   3.87781822E+02  5.31700855E+01  1.97646827E+00  8.79493949E+00
  37   37   37     Cs   55  --   3.63082385E+02  5.33762180E+01  1.98983387E+00  8.81113009E+00
  38   38   38     Au   79  --   2.08944704E+02  7.39791635E+01 -4.02296870E-01  1.88660418E+01
  39   39   39     Au   79  --   1.84469963E+02  7.98508846E+01 -2.85606978E-01  1.88516889E+01
  40   40   40     Au   79  --   2.02629594E+02  7.61554925E+01 -3.86552883E-01  1.88382733E+01
  41   41   41     Au   79  --   2.08709482E+02  7.47211039E+01 -3.39134803E-01  1.88373723E+01
  42   42   42     Tl   81  --   2.72902585E+02  7.68108883E+01  1.04634340E+00  1.47023203E+01
------------------------------------------------------------------------------------------------
  Sum                            8.50109509E+03  1.31730780E+03  8.12405476E-10  3.93999999E+02
```

critic2 took 39.8 s, reading the grids included, with 16 threads (Intel(R) Xeon(R) Processor).

| Element | Valence | Mean N | Hirshfeld charge (e) | Bader charge (e) |
| --- | --- | --- | --- | --- |
| Cs | 9 | 8.816 | +0.184 | +0.873 |
| K | 9 | 8.811 | +0.189 | +0.876 |
| Tl | 15 | 14.702 | +0.298 | +0.737 |
| Zn | 12 | 11.657 | +0.343 | +1.148 |
| Au | 19 | 18.848 | +0.152 | +0.293 |
| Cl | 7 | 7.177 | -0.177 | -0.621 |

The nominal charges are oxidation states that were assumed with the composition, and not calculated, so they need not be this structure's. Against them the mean Bader charges are Cs +0.87 for +1 (87%), K +0.88 for +1 (88%), Tl +0.74 for +1 (74%), Zn +1.15 for +2 (57%), Au +0.29 for +1 (29%) and Cl -0.62 for -1 (62%).

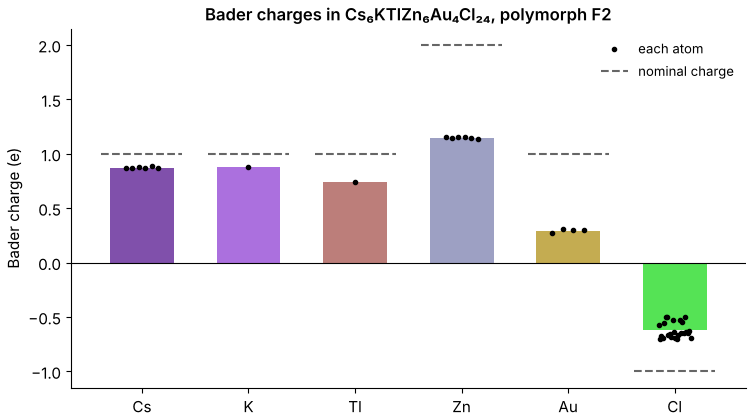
The Bader charge of each atom (dots) and each element's mean (bars), with the assumed nominal charges (dashed).

Neighbours are pairs with no third atom in the sphere that they span, and within 1.2 times either atom's nearest distance, with each distance scaled by the two covalent radii. A contact with under a fifth of the density of the densest one between the same elements is left out, as is one whose line dips twice. Along each pair's straight line the density of all electrons was interpolated, and its least value found. That lies close to the bond critical point of an unbent bond. It is low where closed shells touch, and higher where electrons are shared. Its place divides the distance into two radii.

| Pair | Distance (Å) | In the cell | Least density (e/Å³) | First radius (Å) | Second radius (Å) |
| --- | --- | --- | --- | --- | --- |
| Au3–Cl11 | 2.271 | 1 | 0.745 | 1.14 | 1.14 |
| Au4–Cl16 | 2.285 | 1 | 0.721 | 1.14 | 1.14 |
| Au1–Cl5 | 2.287 | 1 | 0.715 | 1.14 | 1.14 |
| Au1–Cl1 | 2.290 | 1 | 0.708 | 1.15 | 1.15 |
| Au2–Cl18 | 2.292 | 1 | 0.711 | 1.15 | 1.15 |
| Au3–Cl7 | 2.299 | 1 | 0.689 | 1.15 | 1.15 |
| Au4–Cl20 | 2.312 | 1 | 0.672 | 1.16 | 1.16 |
| Au2–Cl6 | 2.339 | 1 | 0.634 | 1.17 | 1.17 |
| Zn4–Cl17 | 2.185 | 1 | 0.603 | 0.98 | 1.20 |
| Zn1–Cl8 | 2.199 | 1 | 0.585 | 0.99 | 1.21 |
| Zn5–Cl9 | 2.206 | 1 | 0.575 | 0.99 | 1.21 |
| Zn3–Cl24 | 2.214 | 1 | 0.562 | 1.00 | 1.22 |
| Zn5–Cl10 | 2.216 | 1 | 0.561 | 1.00 | 1.22 |
| Zn6–Cl3 | 2.218 | 1 | 0.562 | 1.00 | 1.22 |
| Zn3–Cl4 | 2.223 | 1 | 0.554 | 1.00 | 1.22 |
| Zn2–Cl15 | 2.234 | 1 | 0.540 | 1.01 | 1.23 |
| Zn2–Cl14 | 2.243 | 1 | 0.529 | 1.01 | 1.23 |
| Zn6–Cl2 | 2.248 | 1 | 0.524 | 1.01 | 1.24 |
| Zn2–Cl13 | 2.275 | 1 | 0.494 | 1.02 | 1.25 |
| Zn6–Cl23 | 2.276 | 1 | 0.491 | 1.02 | 1.25 |
| Zn1–Cl6 | 2.299 | 1 | 0.472 | 1.03 | 1.26 |
| Zn3–Cl22 | 2.309 | 1 | 0.455 | 1.04 | 1.27 |
| Zn1–Cl12 | 2.312 | 1 | 0.454 | 1.04 | 1.27 |
| Zn4–Cl19 | 2.312 | 1 | 0.455 | 1.04 | 1.27 |
| Zn4–Cl21 | 2.320 | 1 | 0.447 | 1.04 | 1.28 |
| Zn1–Cl7 | 2.325 | 1 | 0.444 | 1.05 | 1.28 |
| Zn3–Cl23 | 2.332 | 1 | 0.432 | 1.05 | 1.28 |
| Zn6–Cl21 | 2.339 | 1 | 0.425 | 1.05 | 1.29 |
| Zn5–Cl12 | 2.341 | 1 | 0.423 | 1.05 | 1.29 |
| Zn4–Cl20 | 2.344 | 1 | 0.427 | 1.05 | 1.29 |
| Zn5–Cl22 | 2.346 | 1 | 0.421 | 1.06 | 1.29 |
| Zn2–Cl19 | 2.373 | 1 | 0.396 | 1.07 | 1.31 |
| Au2–Au4 | 3.034 | 1 | 0.202 | 1.52 | 1.52 |
| Tl–Cl15 | 3.048 | 1 | 0.159 | 1.52 | 1.52 |
| Tl–Cl16 | 3.092 | 1 | 0.144 | 1.55 | 1.55 |
| Tl–Cl9 | 3.185 | 1 | 0.122 | 1.59 | 1.59 |
| Tl–Cl13 | 3.203 | 1 | 0.118 | 1.60 | 1.60 |
| Tl–Au3 | 3.292 | 1 | 0.126 | 1.61 | 1.68 |
| K–Cl4 | 3.113 | 1 | 0.084 | 1.46 | 1.65 |
| K–Cl8 | 3.170 | 1 | 0.073 | 1.49 | 1.68 |
| K–Cl10 | 3.212 | 1 | 0.068 | 1.51 | 1.70 |
| K–Cl14 | 3.220 | 1 | 0.068 | 1.51 | 1.71 |
| K–Cl21 | 3.225 | 1 | 0.062 | 1.52 | 1.71 |
| K–Cl1 | 3.240 | 1 | 0.064 | 1.52 | 1.72 |
| K–Cl19 | 3.342 | 1 | 0.052 | 1.57 | 1.77 |
| Cs6–Cl10 | 3.326 | 1 | 0.100 | 1.70 | 1.63 |
| Cs1–Cl5 | 3.330 | 1 | 0.100 | 1.70 | 1.63 |
| Cs3–Cl17 | 3.356 | 1 | 0.093 | 1.71 | 1.64 |
| Cs5–Cl24 | 3.363 | 1 | 0.090 | 1.72 | 1.65 |
| Cs5–Cl15 | 3.370 | 1 | 0.090 | 1.72 | 1.65 |
| Cs6–Cl24 | 3.383 | 1 | 0.088 | 1.73 | 1.66 |
| Cs2–Cl5 | 3.393 | 1 | 0.089 | 1.73 | 1.66 |
| Cs1–Cl18 | 3.394 | 1 | 0.088 | 1.73 | 1.66 |
| Cs6–Cl3 | 3.394 | 1 | 0.089 | 1.73 | 1.66 |
| Cs4–Cl1 | 3.397 | 1 | 0.088 | 1.73 | 1.66 |
| Cs1–Cl10 | 3.401 | 1 | 0.085 | 1.73 | 1.67 |
| Cs6–Cl1 | 3.411 | 1 | 0.086 | 1.74 | 1.67 |
| Cs2–Cl22 | 3.420 | 1 | 0.083 | 1.74 | 1.68 |
| Cs3–Cl18 | 3.435 | 1 | 0.079 | 1.75 | 1.68 |
| Cs3–Cl2 | 3.439 | 1 | 0.080 | 1.75 | 1.69 |
| Cs4–Cl24 | 3.448 | 1 | 0.080 | 1.76 | 1.69 |
| Cs5–Cl11 | 3.457 | 1 | 0.078 | 1.76 | 1.69 |
| Cs2–Cl18 | 3.463 | 1 | 0.078 | 1.77 | 1.70 |
| Cs4–Cl2 | 3.479 | 1 | 0.075 | 1.77 | 1.70 |
| Cs1–Cl8 | 3.482 | 1 | 0.074 | 1.78 | 1.71 |
| Cs3–Cl12 | 3.487 | 1 | 0.069 | 1.78 | 1.71 |
| Cs2–Cl3 | 3.496 | 1 | 0.071 | 1.78 | 1.71 |
| Cs4–Cl4 | 3.513 | 1 | 0.070 | 1.79 | 1.72 |
| Cs1–Cl4 | 3.520 | 1 | 0.066 | 1.80 | 1.72 |
| Cs4–Cl14 | 3.524 | 1 | 0.070 | 1.80 | 1.73 |
| Cs1–Cl11 | 3.530 | 1 | 0.066 | 1.80 | 1.73 |
| Cs2–Cl8 | 3.544 | 1 | 0.064 | 1.81 | 1.74 |
| Cs3–Cl19 | 3.558 | 1 | 0.061 | 1.81 | 1.74 |
| Cs5–Cl2 | 3.574 | 1 | 0.059 | 1.82 | 1.75 |
| Cs3–Cl23 | 3.587 | 1 | 0.057 | 1.83 | 1.76 |
| Cs3–Cl13 | 3.595 | 1 | 0.060 | 1.83 | 1.76 |
| Cs3–Cl16 | 3.598 | 1 | 0.058 | 1.83 | 1.76 |
| Cs6–Cl21 | 3.598 | 1 | 0.059 | 1.83 | 1.76 |
| Cs2–Cl7 | 3.599 | 1 | 0.057 | 1.84 | 1.76 |
| Cs2–Cl16 | 3.620 | 1 | 0.057 | 1.85 | 1.77 |
| Cs1–Cl15 | 3.625 | 1 | 0.053 | 1.85 | 1.78 |
| Cs4–Cl13 | 3.640 | 1 | 0.055 | 1.86 | 1.78 |
| Cs5–Cl6 | 3.676 | 1 | 0.047 | 1.87 | 1.80 |
| Cs5–Cl13 | 3.676 | 1 | 0.046 | 1.87 | 1.80 |
| Cs6–Cl14 | 3.680 | 1 | 0.046 | 1.88 | 1.80 |
| Cs4–Cl3 | 3.682 | 1 | 0.051 | 1.88 | 1.80 |
| Cs2–Cl12 | 3.687 | 1 | 0.049 | 1.88 | 1.81 |
| Cs6–Cl7 | 3.743 | 1 | 0.041 | 1.91 | 1.83 |
| Cs1–Cl9 | 3.771 | 1 | 0.041 | 1.92 | 1.85 |
| Cs5–Cl20 | 3.800 | 1 | 0.037 | 1.94 | 1.86 |
| Cs5–Cl17 | 3.890 | 1 | 0.032 | 1.98 | 1.91 |
| Cs6–Cl20 | 3.894 | 1 | 0.030 | 1.99 | 1.91 |
| Cs5–Cl14 | 3.945 | 1 | 0.030 | 2.01 | 1.93 |
| Cs3–Cl11 | 3.991 | 1 | 0.025 | 2.04 | 1.96 |
| Cs6–Cl9 | 4.074 | 1 | 0.024 | 2.04 | 2.04 |
| Cs2–Au1 | 3.734 | 1 | 0.058 | 1.87 | 1.87 |
| Cs2–Au2 | 3.797 | 1 | 0.052 | 1.90 | 1.90 |
| Cs1–Au2 | 3.949 | 1 | 0.042 | 1.94 | 2.01 |
| Cs3–Au4 | 4.081 | 1 | 0.032 | 2.00 | 2.08 |
| Cs4–Au4 | 4.146 | 1 | 0.027 | 2.07 | 2.07 |
| Cs6–Au3 | 4.383 | 1 | 0.020 | 2.15 | 2.24 |
| Cs6–Zn6 | 3.849 | 1 | 0.038 | 2.00 | 1.85 |
| Cs4–Zn3 | 4.068 | 1 | 0.035 | 2.03 | 2.03 |
| Cs1–Tl | 4.274 | 1 | 0.020 | 2.14 | 2.14 |
| Cs2–Tl | 4.519 | 1 | 0.014 | 2.26 | 2.26 |

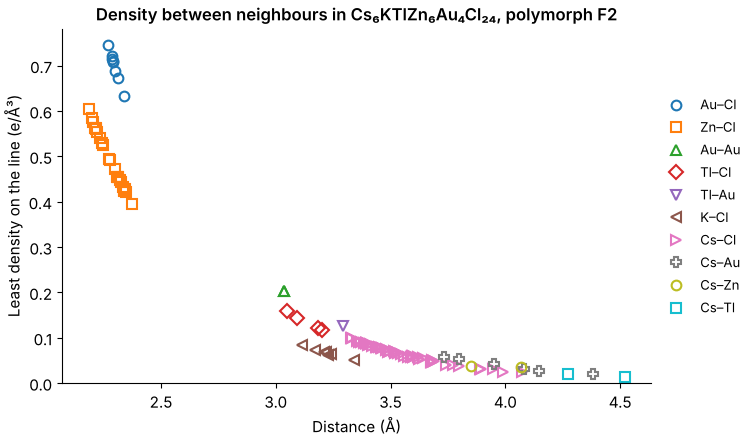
The least electron density on the straight line between each pair of neighbours, against their distance.

This is the density in e/Å³ along the densest contact of each pair of elements, against the share of the way from the first atom to the second.

| Share | Au–Cl, 2.27 Å | Zn–Cl, 2.18 Å | Au–Au, 3.03 Å | Tl–Cl, 3.05 Å | Tl–Au, 3.29 Å | K–Cl, 3.11 Å | Cs–Cl, 3.33 Å | Cs–Au, 3.73 Å | Cs–Zn, 3.85 Å | Cs–Tl, 4.27 Å |
| --- | --- | --- | --- | --- | --- | --- | --- | --- | --- | --- |
| 0.15 | 46.3 | 34.4 | 16.4 | 17.4 | 14.1 | 4.12 | 11.1 | 6.38 | 5.51 | 3.42 |
| 0.20 | 16.6 | 13.8 | 6.81 | 6.99 | 5.16 | 2.6 | 2.94 | 1.96 | 1.78 | 1.32 |
| 0.25 | 8.22 | 5.17 | 2.86 | 2.72 | 1.92 | 1.31 | 1.41 | 1.01 | 0.925 | 0.645 |
| 0.30 | 4.04 | 2.11 | 1.27 | 1.14 | 0.808 | 0.599 | 0.809 | 0.526 | 0.468 | 0.287 |
| 0.35 | 2.06 | 1.04 | 0.626 | 0.541 | 0.388 | 0.267 | 0.444 | 0.258 | 0.223 | 0.122 |
| 0.40 | 1.18 | 0.685 | 0.349 | 0.29 | 0.214 | 0.131 | 0.238 | 0.127 | 0.106 | 0.0524 |
| 0.45 | 0.832 | 0.603 | 0.234 | 0.186 | 0.143 | 0.0869 | 0.137 | 0.0717 | 0.0561 | 0.0264 |
| 0.50 | 0.745 | 0.652 | 0.202 | 0.159 | 0.126 | 0.0925 | 0.101 | 0.058 | 0.0396 | 0.02 |
| 0.55 | 0.807 | 0.796 | 0.234 | 0.188 | 0.154 | 0.137 | 0.114 | 0.072 | 0.0403 | 0.0251 |
| 0.60 | 0.978 | 1.02 | 0.348 | 0.278 | 0.238 | 0.232 | 0.177 | 0.119 | 0.0539 | 0.0448 |
| 0.65 | 1.24 | 1.33 | 0.626 | 0.457 | 0.43 | 0.409 | 0.312 | 0.224 | 0.0842 | 0.094 |
| 0.70 | 1.58 | 1.68 | 1.28 | 0.771 | 0.885 | 0.718 | 0.571 | 0.473 | 0.15 | 0.215 |
| 0.75 | 1.92 | 2.03 | 2.87 | 1.25 | 2.03 | 1.2 | 1.01 | 1.14 | 0.326 | 0.541 |
| 0.80 | 2.65 | 2.98 | 6.82 | 1.82 | 5.09 | 1.8 | 1.64 | 3.08 | 0.942 | 1.59 |
| 0.85 | 8.32 | 10 | 16.4 | 2.67 | 13 | 2.57 | 2.3 | 8.97 | 4 | 5.72 |

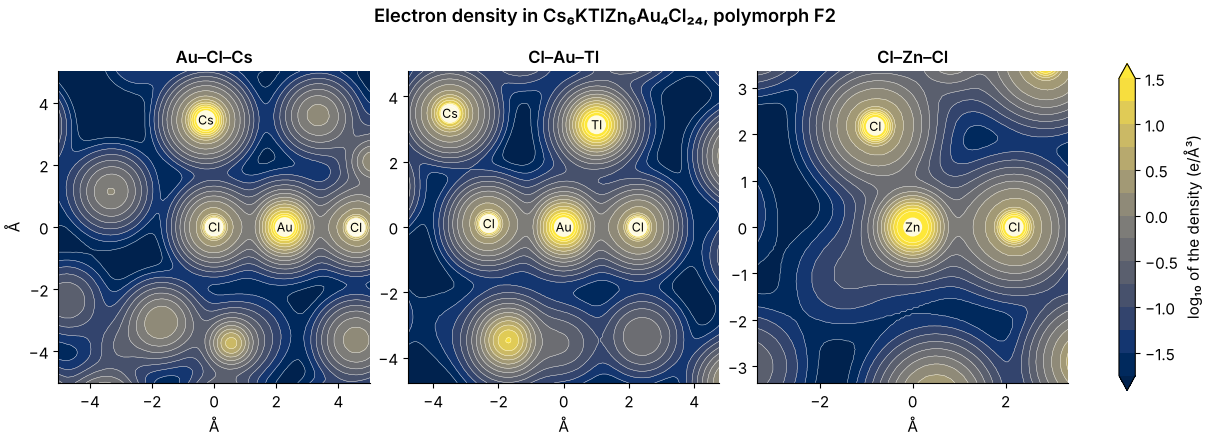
The density of all electrons in planes through Au–Cl–Cs, Cl–Au–Tl and Cl–Zn–Cl, with contours a quarter of a decade apart. Atoms within 0.35 Å of a plane are labelled.

The electron localisation function, ELF, is near 1 where electrons pair, 0.5 in a uniform gas, and near 0 between closed shells. It was found from the smooth valence orbitals on a grid of 60×60×84 points, so it is only qualitative near a nucleus, and means nothing inside the cores. These are its values along the same lines.

| Share | Au–Cl | Zn–Cl | Au–Au | Tl–Cl | Tl–Au | K–Cl | Cs–Cl | Cs–Au | Cs–Zn | Cs–Tl |
| --- | --- | --- | --- | --- | --- | --- | --- | --- | --- | --- |
| 0.25 | 0.57 | 0.07 | 0.53 | 0.23 | 0.31 | 0.86 | 0.90 | 0.90 | 0.90 | 0.89 |
| 0.30 | 0.47 | 0.14 | 0.44 | 0.36 | 0.42 | 0.78 | 0.89 | 0.86 | 0.85 | 0.82 |
| 0.35 | 0.34 | 0.19 | 0.35 | 0.37 | 0.38 | 0.46 | 0.81 | 0.72 | 0.71 | 0.60 |
| 0.40 | 0.24 | 0.22 | 0.27 | 0.25 | 0.26 | 0.10 | 0.55 | 0.33 | 0.32 | 0.18 |
| 0.45 | 0.22 | 0.30 | 0.18 | 0.13 | 0.14 | 0.03 | 0.17 | 0.07 | 0.06 | 0.02 |
| 0.50 | 0.34 | 0.51 | 0.13 | 0.12 | 0.11 | 0.07 | 0.06 | 0.04 | 0.02 | 0.01 |
| 0.55 | 0.58 | 0.73 | 0.18 | 0.25 | 0.17 | 0.36 | 0.12 | 0.08 | 0.03 | 0.03 |
| 0.60 | 0.75 | 0.82 | 0.27 | 0.57 | 0.28 | 0.72 | 0.44 | 0.20 | 0.06 | 0.13 |
| 0.65 | 0.82 | 0.84 | 0.36 | 0.79 | 0.36 | 0.84 | 0.76 | 0.30 | 0.10 | 0.32 |
| 0.70 | 0.81 | 0.82 | 0.45 | 0.86 | 0.43 | 0.89 | 0.86 | 0.37 | 0.13 | 0.38 |
| 0.75 | 0.76 | 0.76 | 0.54 | 0.88 | 0.51 | 0.90 | 0.89 | 0.45 | 0.17 | 0.42 |

| Pair | Mean ELF where the density is least |
| --- | --- |
| Au–Cl | 0.32 |
| Zn–Cl | 0.25 |
| Au–Au | 0.13 |
| Tl–Cl | 0.10 |
| Tl–Au | 0.10 |
| K–Cl | 0.02 |
| Cs–Cl | 0.04 |
| Cs–Au | 0.02 |
| Cs–Zn | 0.02 |
| Cs–Tl | 0.01 |

Its maxima above 0.6 that lie over 0.45 Å from every nucleus mark bonding pairs, lone pairs, or the closed outer shell of an anion or a cation. One this close to a heavy atom can lie inside its core. In a void with almost no density the function is unreliable. Those over 0.5 Å beyond the nearest atom's covalent radius aren't listed. This is the highest beside each site.

| Nearest site | ELF | Fractional position | Distance (Å) | Next nearest | Its distance (Å) |
| --- | --- | --- | --- | --- | --- |
| Cl7 | 0.92 | 0.333 0.717 0.940 | 0.75 | Au3 | 2.61 |
| Cl6 | 0.92 | 0.467 0.783 0.214 | 0.74 | Zn1 | 2.59 |
| Cl20 | 0.92 | 0.617 0.650 0.405 | 0.81 | Au4 | 2.71 |
| Cs6 | 0.91 | 0.417 0.467 0.726 | 0.91 | Cl24 | 2.82 |
| Cs1 | 0.91 | 0.750 0.300 0.964 | 0.89 | Cl10 | 2.85 |
| Cs3 | 0.91 | 0.267 0.933 0.274 | 0.91 | Cl17 | 3.01 |
| Cs5 | 0.91 | 0.500 0.467 0.286 | 0.90 | Cl15 | 3.00 |
| Cs2 | 0.91 | 0.983 0.800 0.024 | 0.89 | Cl5 | 2.95 |
| Cs4 | 0.91 | 0.017 0.417 0.571 | 0.89 | Cl24 | 2.92 |
| Cl23 | 0.91 | 0.050 0.983 0.583 | 0.77 | Zn6 | 2.62 |
| Cl11 | 0.91 | 0.483 0.250 0.107 | 0.78 | Au3 | 2.64 |
| Cl16 | 0.91 | 0.167 0.633 0.250 | 0.81 | Au4 | 2.61 |
| Cl22 | 0.91 | 0.367 0.000 0.762 | 0.78 | Zn5 | 2.70 |
| Cl12 | 0.91 | 0.317 0.033 0.095 | 0.82 | Zn5 | 2.74 |
| Cl19 | 0.91 | 0.900 0.967 0.417 | 0.81 | Zn4 | 2.66 |
| Cl21 | 0.91 | 0.500 0.950 0.619 | 0.78 | K | 2.64 |
| Cl5 | 0.91 | 0.733 0.533 0.060 | 0.77 | Au1 | 2.61 |
| Cl1 | 0.91 | 0.850 0.717 0.667 | 0.76 | Au1 | 2.62 |
| Cl18 | 0.90 | 0.950 0.017 0.214 | 0.81 | Au2 | 2.66 |
| Cl17 | 0.90 | 0.567 0.067 0.274 | 0.78 | Zn4 | 2.58 |
| Cl8 | 0.90 | 0.700 0.967 0.869 | 0.80 | K | 2.39 |
| Cl9 | 0.90 | 0.100 0.283 0.917 | 0.77 | Zn5 | 2.56 |
| Cl15 | 0.90 | 0.767 0.267 0.226 | 0.81 | Zn2 | 2.61 |
| Cl10 | 0.90 | 0.600 0.250 0.881 | 0.76 | Zn5 | 2.55 |
| Cl4 | 0.90 | 0.933 0.217 0.810 | 0.76 | Zn3 | 2.66 |
| Cl3 | 0.90 | 0.133 0.617 0.726 | 0.77 | Zn6 | 2.55 |
| Cl14 | 0.90 | 0.667 0.250 0.571 | 0.79 | K | 2.55 |
| Cl24 | 0.90 | 0.367 0.300 0.560 | 0.80 | Zn3 | 2.57 |
| Cl13 | 0.90 | 0.133 0.233 0.381 | 0.82 | Zn2 | 2.71 |
| Cl2 | 0.90 | 0.317 0.750 0.405 | 0.80 | Zn6 | 2.72 |
| K | 0.88 | 0.767 0.000 0.690 | 0.68 | Cl1 | 2.77 |
| Au2 | 0.64 | 0.683 0.883 0.190 | 0.51 | Cl6 | 2.01 |
| Au3 | 0.64 | 0.433 0.450 0.024 | 0.51 | Cl11 | 1.98 |
| Au1 | 0.64 | 0.833 0.650 0.833 | 0.53 | Cl1 | 2.00 |
| Au4 | 0.64 | 0.933 0.650 0.310 | 0.49 | Cl16 | 1.99 |

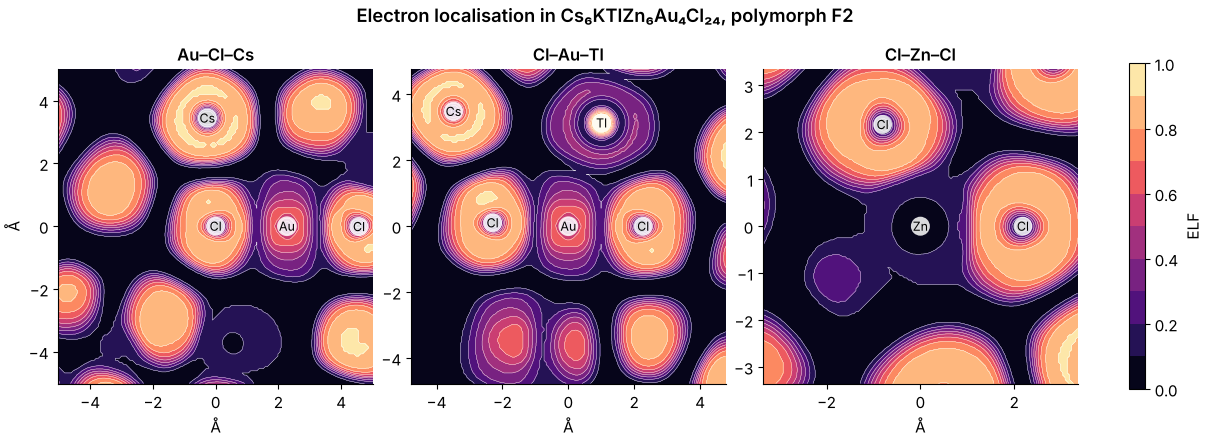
The electron localisation function of the valence electrons in planes through Au–Cl–Cs, Cl–Au–Tl and Cl–Zn–Cl. Atoms within 0.35 Å of a plane are labelled, and values inside their cores mean nothing. Any specks or ragged edges where the density is low are numerical noise.

VASP averages an electron's electrostatic energy in the smooth density over a small sphere round each nucleus. Between atoms of one element, a lower energy tends to bind the core electrons more tightly. It isn't a core level, which also feels exchange and correlation, and the true shape of the atom's own shells inside its sphere. So calculated core levels can split by more or less. These are VASP's values in eV, with the atoms in order of atomic number.

```
 average (electrostatic) potential at core
       1-151.5722       2-151.4339       3-151.3013       4-151.3104       5-151.5998
       6-152.6782       7-152.8741       8-151.6161       9-151.4037      10-151.4408
      11-151.9025      12-152.3252      13-151.4885      14-151.3590      15-151.3857
      16-152.0576      17-151.3591      18-151.7718      19-152.1985      20-152.7806
      21-152.1811      22-152.1491      23-152.0877      24-151.2979      25 -83.9502
      26 -72.2716      27 -71.7471      28 -71.7924      29 -72.1028      30 -71.9028
      31 -71.8683      32 -75.5571      33 -75.8161      34 -75.7670      35 -75.7621
      36 -75.8564      37 -75.7653      38 -96.6506      39 -97.0646      40 -97.2247
      41 -97.2057      42 -56.6621
```

| Site | Energy at the core (eV) | Below the element's mean (eV) | Madelung potential of the Bader charges (V) | Of the nominal charges (V) |
| --- | --- | --- | --- | --- |
| Cs1 | -75.557 | -0.20 | -6.20 | -7.77 |
| Cs2 | -75.816 | +0.06 | -5.61 | -6.67 |
| Cs3 | -75.767 | +0.01 | -6.20 | -8.11 |
| Cs4 | -75.762 | +0.01 | -5.71 | -6.91 |
| Cs5 | -75.856 | +0.10 | -6.53 | -8.68 |
| Cs6 | -75.765 | +0.01 | -5.98 | -7.42 |
| K | -83.950 | 0.00 | -6.90 | -8.60 |
| Tl | -56.662 | 0.00 | -5.24 | -7.48 |
| Zn1 | -72.272 | +0.32 | -9.78 | -16.26 |
| Zn2 | -71.747 | -0.20 | -10.36 | -16.99 |
| Zn3 | -71.792 | -0.16 | -10.41 | -16.79 |
| Zn4 | -72.103 | +0.16 | -9.96 | -16.24 |
| Zn5 | -71.903 | -0.04 | -10.05 | -16.45 |
| Zn6 | -71.868 | -0.08 | -10.12 | -16.72 |
| Au1 | -96.651 | -0.39 | -3.57 | -8.74 |
| Au2 | -97.065 | +0.03 | -2.88 | -7.09 |
| Au3 | -97.225 | +0.19 | -2.95 | -8.06 |
| Au4 | -97.206 | +0.17 | -3.04 | -7.72 |
| Cl1 | -151.572 | -0.24 | +3.95 | +7.32 |
| Cl2 | -151.434 | -0.38 | +6.17 | +8.79 |
| Cl3 | -151.301 | -0.51 | +5.78 | +9.04 |
| Cl4 | -151.310 | -0.51 | +5.91 | +8.82 |
| Cl5 | -151.600 | -0.22 | +3.82 | +7.90 |
| Cl6 | -152.678 | +0.86 | +4.60 | +9.67 |
| Cl7 | -152.874 | +1.06 | +4.91 | +10.17 |
| Cl8 | -151.616 | -0.20 | +6.22 | +10.15 |
| Cl9 | -151.404 | -0.41 | +5.88 | +9.45 |
| Cl10 | -151.441 | -0.37 | +6.16 | +9.41 |
| Cl11 | -151.903 | +0.09 | +3.68 | +7.04 |
| Cl12 | -152.325 | +0.51 | +6.71 | +10.60 |
| Cl13 | -151.488 | -0.33 | +6.08 | +8.75 |
| Cl14 | -151.359 | -0.46 | +6.06 | +8.75 |
| Cl15 | -151.386 | -0.43 | +5.62 | +8.58 |
| Cl16 | -152.058 | +0.24 | +4.02 | +7.68 |
| Cl17 | -151.359 | -0.46 | +5.45 | +8.86 |
| Cl18 | -151.772 | -0.04 | +4.34 | +8.21 |
| Cl19 | -152.198 | +0.38 | +6.60 | +10.95 |
| Cl20 | -152.781 | +0.96 | +4.66 | +9.84 |
| Cl21 | -152.181 | +0.37 | +6.62 | +10.83 |
| Cl22 | -152.149 | +0.33 | +6.77 | +11.38 |
| Cl23 | -152.088 | +0.27 | +6.28 | +10.75 |
| Cl24 | -151.298 | -0.52 | +6.03 | +8.87 |

The Madelung potentials are Ewald sums over point charges at the other nuclei. A higher one binds electrons more tightly, but it leaves out the atom's own charge and the shapes of its neighbours, so it need not follow small shifts. Their energy, E = ½ Σ qV, is -2.36 eV per atom with the Bader charges and -6.12 with the nominal ones.

## Inelastic neutron scattering of polymorph F2

The phonons here are calculated in the learned interatomic potential that was used for the structure search.

A neutron that creates a phonon loses that phonon's energy, so the scattering at each momentum transfer Q maps the spectrum. For one mode of angular frequency ω and eigenvector e, the strength is |Σ b·exp(−Q·U·Q/2)·(Q·e)/√m|²·(n + 1)·ħ/(2ω). Σ runs over the primitive cell's N atoms, b is the natural element's coherent scattering length in pymatgen's table, U the atom's mean square displacement, m its mass and n the mode's occupation. The dynamical matrix is taken at Q with the atoms' positions in its phases, so e already holds the phase factor through which the atoms interfere. S(Q, E) is the sum of the strengths in an energy bin, averaged over the directions of Q, and divided by N and by the bin's width. Modes under 0.1 THz are left out.

Polymorph F2 is an ensemble of orderings. This covers ordering F2-1 (P1, 42 atoms) and ordering F2-2 (P1, 42 atoms), which stand for 94% and 6% of its weight at 300 K, each for itself and for any uncalculated orderings that are assigned to it.

### Ordering F2-1

The phonons are the learned potential's, from a supercell of 210 atoms. In each of 40 shells of Q, 0.25 1/Å thick, 100 vectors were drawn at random. The table gives S(Q, E) in thousandths of fm² per meV and atom, averaged over ranges of Q in 1/Å. Empty rows are skipped. Below the optical modes the scattering comes from few of the vectors, and is the least sure. Warming fills the low modes, but its thermal factor also weakens every one-phonon line, so the warm spectrum can lie under the cold one at high energies.

| Energy (meV) | 20 K, Q 0 to 2 | 20 K, Q 2 to 4 | 20 K, Q 4 to 6 | 20 K, Q 6 to 8 | 20 K, Q 8 to 10 | 300 K, Q 2 to 10 |
| --- | --- | --- | --- | --- | --- | --- |
| 0.0 to 1.2 | 15.0 | 225.3 | 442.4 | 722.3 | 882.5 | 1197.0 |
| 1.2 to 2.3 | 43.3 | 476.2 | 1013.9 | 1656.7 | 2250.8 | 1855.4 |
| 2.3 to 3.5 | 31.9 | 326.2 | 710.9 | 1234.8 | 1698.2 | 1112.7 |
| 3.5 to 4.6 | 24.3 | 237.4 | 536.9 | 914.3 | 1254.3 | 707.9 |
| 4.6 to 5.8 | 20.2 | 183.6 | 413.7 | 720.8 | 974.6 | 479.4 |
| 5.8 to 6.9 | 17.0 | 137.9 | 320.5 | 542.6 | 763.0 | 324.7 |
| 6.9 to 8.1 | 15.8 | 130.4 | 283.3 | 489.6 | 677.6 | 253.8 |
| 8.1 to 9.2 | 12.3 | 106.0 | 229.0 | 407.1 | 546.3 | 193.4 |
| 9.2 to 10.4 | 17.6 | 136.9 | 311.7 | 515.4 | 711.5 | 217.3 |
| 10.4 to 11.5 | 18.1 | 137.3 | 321.5 | 542.1 | 724.5 | 202.6 |
| 11.5 to 12.7 | 13.9 | 98.2 | 224.8 | 379.1 | 517.6 | 131.8 |
| 12.7 to 13.8 | 12.5 | 90.7 | 229.2 | 370.7 | 510.2 | 125.4 |
| 13.8 to 15.0 | 17.3 | 123.4 | 292.1 | 501.0 | 674.8 | 151.4 |
| 15.0 to 16.1 | 10.3 | 76.9 | 185.2 | 312.2 | 403.3 | 90.3 |
| 16.1 to 17.3 | 13.5 | 97.1 | 236.8 | 382.2 | 530.2 | 109.9 |
| 17.3 to 18.4 | 10.0 | 64.7 | 162.3 | 269.7 | 363.8 | 67.9 |
| 18.4 to 19.6 | 4.2 | 25.8 | 62.2 | 100.8 | 146.7 | 27.4 |
| 19.6 to 20.7 | 4.6 | 28.0 | 72.0 | 121.2 | 157.7 | 27.6 |
| 26.5 to 27.6 | 1.8 | 10.0 | 25.7 | 41.5 | 60.8 | 12.6 |
| 27.6 to 28.8 | 1.4 | 8.7 | 23.7 | 44.2 | 54.4 | 10.6 |
| 28.8 to 29.9 | 4.8 | 25.5 | 68.4 | 120.9 | 163.4 | 28.9 |
| 29.9 to 31.1 | 2.0 | 11.3 | 31.6 | 52.9 | 73.8 | 12.0 |
| 31.1 to 32.2 | 0.8 | 4.1 | 10.1 | 17.3 | 26.2 | 4.4 |
| 32.2 to 33.4 | 3.1 | 15.5 | 43.5 | 69.8 | 99.7 | 16.6 |
| 33.4 to 34.5 | 3.2 | 15.1 | 40.3 | 72.4 | 96.2 | 15.5 |
| 34.5 to 35.7 | 3.1 | 14.3 | 40.7 | 70.1 | 97.6 | 16.4 |
| 35.7 to 36.8 | 2.6 | 15.4 | 39.5 | 66.0 | 91.1 | 11.7 |
| 36.8 to 38.0 | 2.7 | 13.5 | 36.9 | 62.9 | 83.3 | 13.0 |
| 38.0 to 39.1 | 2.5 | 12.2 | 35.5 | 59.4 | 73.1 | 10.4 |
| 39.1 to 40.3 | 4.8 | 30.3 | 72.0 | 124.8 | 168.0 | 18.5 |
| 40.3 to 41.5 | 2.2 | 10.3 | 31.1 | 48.7 | 62.0 | 9.3 |
| 41.5 to 42.6 | 4.7 | 20.8 | 63.1 | 99.4 | 126.8 | 14.9 |
| 42.6 to 43.8 | 2.2 | 9.9 | 26.6 | 42.6 | 59.1 | 7.0 |
| 43.8 to 44.9 | 1.1 | 5.3 | 15.2 | 21.9 | 34.9 | 3.6 |

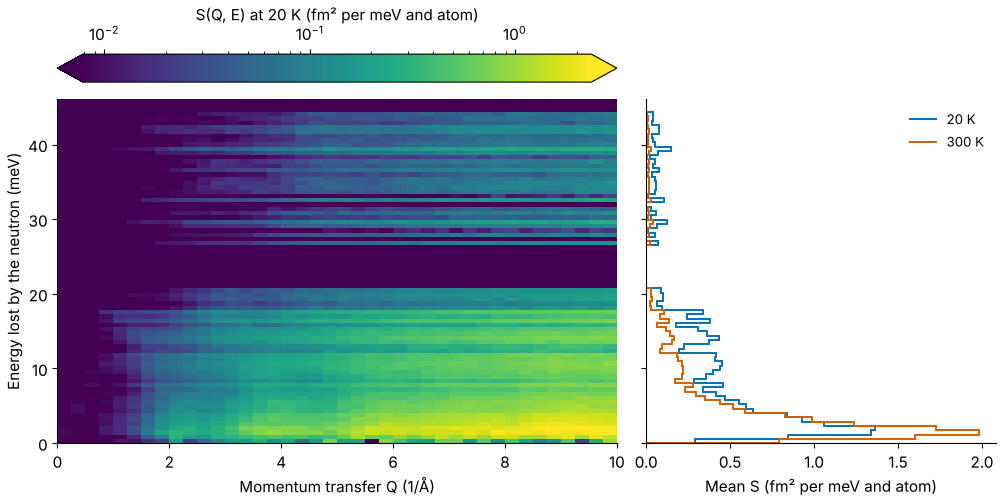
The coherent one-phonon scattering by a powder of ordering F2-1 at 20 K (left, on a logarithmic scale), and its mean over Q from 2 to 10 1/Å at two temperatures (right). The speckle comes from sampling 100 vectors in each shell of Q.

These are the peaks of the mean spectrum at 20 K. A peak is a bin, 0.58 meV wide, that stands over three combined standard errors above the dip between it and any higher one. The search starts after the first bin that lies wholly above 0.1 THz, and at most the ten highest are listed.

| Energy (meV) | THz | S (fm² per meV and atom) | Standard error of S over ten batches of directions |
| --- | --- | --- | --- |
| 2.0 | 0.49 | 1.3613 | ±0.0156 |
| 7.8 | 1.88 | 0.4545 | ±0.0036 |
| 10.7 | 2.58 | 0.4538 | ±0.0036 |
| 14.1 | 3.41 | 0.4310 | ±0.0052 |
| 16.4 | 3.97 | 0.3782 | ±0.0021 |
| 17.6 | 4.25 | 0.3382 | ±0.0033 |
| 19.9 | 4.80 | 0.1025 | ±0.0018 |
| 29.6 | 7.17 | 0.1264 | ±0.0017 |
| 32.5 | 7.87 | 0.1056 | ±0.0018 |
| 39.4 | 9.54 | 0.1468 | ±0.0009 |

### Ordering F2-2

The phonons are the learned potential's, from a supercell of 210 atoms. In each of 40 shells of Q, 0.25 1/Å thick, 100 vectors were drawn at random. The table gives S(Q, E) in thousandths of fm² per meV and atom, averaged over ranges of Q in 1/Å. Empty rows are skipped. Below the optical modes the scattering comes from few of the vectors, and is the least sure. Warming fills the low modes, but its thermal factor also weakens every one-phonon line, so the warm spectrum can lie under the cold one at high energies.

| Energy (meV) | 20 K, Q 0 to 2 | 20 K, Q 2 to 4 | 20 K, Q 4 to 6 | 20 K, Q 6 to 8 | 20 K, Q 8 to 10 | 300 K, Q 2 to 10 |
| --- | --- | --- | --- | --- | --- | --- |
| 0.0 to 1.1 | 8.4 | 171.0 | 378.3 | 539.6 | 720.5 | 1059.1 |
| 1.1 to 2.3 | 37.1 | 399.3 | 900.1 | 1383.3 | 2045.5 | 1816.5 |
| 2.3 to 3.4 | 31.2 | 344.8 | 757.3 | 1291.6 | 1775.6 | 1287.8 |
| 3.4 to 4.6 | 26.1 | 237.5 | 537.4 | 960.5 | 1312.2 | 794.4 |
| 4.6 to 5.7 | 20.4 | 180.2 | 421.7 | 719.2 | 1003.4 | 522.9 |
| 5.7 to 6.9 | 16.4 | 140.0 | 318.5 | 549.9 | 759.5 | 353.9 |
| 6.9 to 8.0 | 17.0 | 142.5 | 322.3 | 546.5 | 775.6 | 310.6 |
| 8.0 to 9.2 | 13.7 | 116.6 | 250.6 | 448.5 | 604.5 | 228.6 |
| 9.2 to 10.3 | 15.2 | 120.9 | 282.9 | 468.8 | 650.1 | 215.0 |
| 10.3 to 11.5 | 16.9 | 133.0 | 290.9 | 513.8 | 682.1 | 205.4 |
| 11.5 to 12.6 | 14.5 | 104.5 | 245.9 | 415.6 | 569.6 | 158.7 |
| 12.6 to 13.7 | 11.2 | 78.4 | 192.4 | 327.5 | 439.8 | 116.4 |
| 13.7 to 14.9 | 19.2 | 137.8 | 331.6 | 553.1 | 766.5 | 184.0 |
| 14.9 to 16.0 | 11.2 | 80.0 | 197.8 | 338.8 | 460.0 | 108.7 |
| 16.0 to 17.2 | 12.2 | 87.3 | 218.6 | 348.1 | 489.9 | 108.9 |
| 17.2 to 18.3 | 11.9 | 81.5 | 201.2 | 344.8 | 454.0 | 97.8 |
| 18.3 to 19.5 | 4.1 | 25.2 | 60.5 | 102.2 | 145.6 | 29.0 |
| 19.5 to 20.6 | 1.5 | 9.4 | 24.6 | 39.8 | 58.8 | 8.5 |
| 20.6 to 21.8 | 1.6 | 9.5 | 24.7 | 37.3 | 52.3 | 9.4 |
| 21.8 to 22.9 | 1.6 | 8.7 | 23.3 | 38.6 | 47.1 | 10.1 |
| 22.9 to 24.0 | 0.1 | 1.0 | 1.5 | 3.3 | 6.9 | 0.9 |
| 26.3 to 27.5 | 1.8 | 9.9 | 25.9 | 41.2 | 60.1 | 12.9 |
| 27.5 to 28.6 | 1.5 | 8.8 | 24.1 | 44.9 | 57.6 | 11.7 |
| 28.6 to 29.8 | 4.8 | 25.6 | 68.4 | 120.7 | 166.6 | 30.9 |
| 29.8 to 30.9 | 1.5 | 7.9 | 22.4 | 36.4 | 49.2 | 8.6 |
| 30.9 to 32.1 | 1.3 | 7.6 | 19.9 | 35.8 | 50.1 | 8.8 |
| 32.1 to 33.2 | 3.1 | 15.3 | 42.8 | 68.9 | 102.5 | 17.5 |
| 33.2 to 34.4 | 1.8 | 9.4 | 24.6 | 44.0 | 56.7 | 10.0 |
| 34.4 to 35.5 | 3.0 | 13.6 | 37.1 | 65.4 | 95.6 | 15.3 |
| 35.5 to 36.6 | 4.1 | 22.2 | 59.9 | 101.6 | 135.2 | 21.7 |
| 36.6 to 37.8 | 2.7 | 13.6 | 37.3 | 64.5 | 84.3 | 14.0 |
| 37.8 to 38.9 | 2.3 | 10.9 | 31.3 | 51.9 | 66.1 | 10.4 |
| 38.9 to 40.1 | 5.1 | 32.1 | 77.3 | 137.0 | 182.6 | 22.1 |
| 40.1 to 41.2 | 2.4 | 11.7 | 34.9 | 57.4 | 71.8 | 11.6 |
| 41.2 to 42.4 | 3.7 | 15.8 | 48.9 | 77.9 | 100.7 | 13.0 |
| 42.4 to 43.5 | 3.2 | 14.4 | 39.4 | 61.5 | 86.2 | 10.4 |
| 43.5 to 44.7 | 1.1 | 5.4 | 15.7 | 22.7 | 35.5 | 3.3 |

These are the peaks of the mean spectrum at 20 K. A peak is a bin, 0.57 meV wide, that stands over three combined standard errors above the dip between it and any higher one. The search starts after the first bin that lies wholly above 0.1 THz, and at most the ten highest are listed.

| Energy (meV) | THz | S (fm² per meV and atom) | Standard error of S over ten batches of directions |
| --- | --- | --- | --- |
| 2.0 | 0.48 | 1.4877 | ±0.0219 |
| 7.7 | 1.87 | 0.4854 | ±0.0056 |
| 9.4 | 2.28 | 0.4065 | ±0.0051 |
| 11.2 | 2.70 | 0.4070 | ±0.0036 |
| 14.6 | 3.53 | 0.4852 | ±0.0048 |
| 16.3 | 3.95 | 0.3141 | ±0.0043 |
| 17.5 | 4.22 | 0.2880 | ±0.0036 |
| 19.2 | 4.64 | 0.1157 | ±0.0022 |
| 29.5 | 7.13 | 0.1275 | ±0.0017 |
| 39.2 | 9.48 | 0.1137 | ±0.0012 |

### Limits

As a test, six supercells were drawn from the harmonic phonons' own distribution of displacements, with zero-point motion. This is the rms force that the harmonic constants miss in them, as a share of the whole, at the first of 100, 300 and 600 K where it passes 40%. A large share need not shift an element's mean frequency much.

| T (K) | All atoms of ordering F2-1 | Cl | K | Zn | Cs | Au | Tl |
| --- | --- | --- | --- | --- | --- | --- | --- |
| 300 | 41% | 42% | 59% | 37% | 49% | 34% | 54% |

| T (K) | All atoms of ordering F2-2 | Cl | K | Zn | Cs | Au | Tl |
| --- | --- | --- | --- | --- | --- | --- | --- |
| 300 | 37% | 38% | 45% | 36% | 50% | 27% | 44% |
| 600 | 58% | 57% | 60% | 47% | 64% | 68% | 68% |

The bars cover the sampling alone. Incoherent scattering, absorption, scattering by several phonons and the modes' widths are left out, as is which Q and E an instrument can reach. With the force constants interpolated between the supercell's own wave vectors, ordering F2-1 has imaginary modes down to 0.12i THz, which are left out of any sum that meets them. At q = (−1/11, −3/11, −1/11) in the conventional cell's reciprocal axes, interpolation gives 0.12i THz, and a supercell that holds that wave vector gives 0.25 THz. So that mode is an artefact of the interpolation. In ordering F2-1 41% of the rms force at 300 K isn't harmonic, so its values at that temperature and above are rough. In ordering F2-2 58% of the rms force at 600 K isn't harmonic, so its values at that temperature and above are rough. For Cs in ordering F2-2 50% of the rms force isn't harmonic at 300 K, so that element's motion is rough from there. No separate long-range electric term is added to the phonons, so the splitting of longitudinal from transverse optical modes is missing at Γ and rough near it.

Further known sources of error: the cell's limited size.

## Powder patterns and thermal motion of polymorph F2

DFT here is VASP in r²SCAN+rVV10.

The phonons here are calculated in the learned interatomic potential that was used for the structure search.

A powder pattern is how a laboratory would recognise the phase. The lines' places follow from the cell by Bragg's law, λ = 2d sin θ, and their strengths from the structure factor F = Σ f·exp(−2π² g·U·g)·exp(2πi g·r), summed over the atoms. Here g is the reciprocal vector of length 1/d, r an atom's place, U its tensor of mean square displacements, and f its scattering strength. For X-rays f starts at the atomic number and falls with sin θ/λ, and for neutrons it's a fixed length, which doesn't grow with the atomic number. Both come from standard tables for neutral, natural atoms. The wavelength is set to λ = 1.5406 Å (copper Kα₁) throughout.

Polymorph F2 is an ensemble of orderings. Patterns were simulated for ordering F2-1 (P1, 42 atoms) and ordering F2-2 (P1, 42 atoms), which stand for 94% and 6% of its weight at 300 K, each for itself and for any uncalculated orderings that are assigned to it. The drawn pattern is their sum with those weights. Each is a periodic ordering, so disorder within a crystal isn't included.

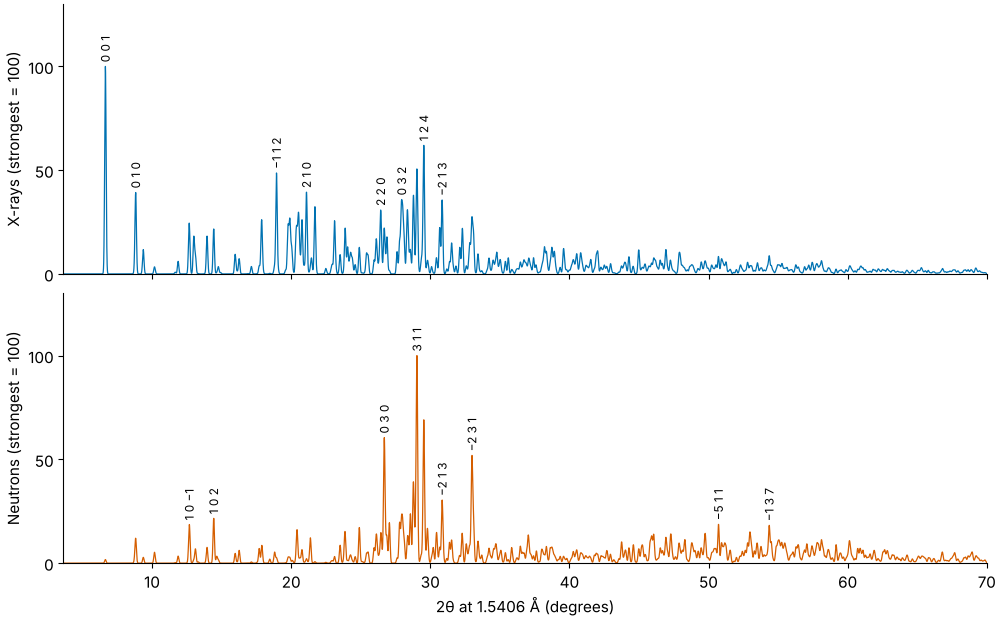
The calculated powder pattern of ordering F2-1 and ordering F2-2, added by their weights as separate crystallites, for X-rays (top) and neutrons (bottom). Lines are given a full width of 0.12°, and some strong peaks are labelled, in the conventional cell of ordering F2-1, by the reflection that adds the most at their top.

### Ordering F2-1

DFT's static cell, in P1, has a = 9.576, b = 10.070 and c = 13.556 Å, with α = 81.1°, β = 77.4° and γ = 89.6°. The thermal strain comes from the learned potential's phonons in twelve strained cells. To first order it is the elastic compliance times Σ E·γ/V, where E is a mode's energy with its zero-point part, γ its Grüneisen tensor and V the volume. At 300 K that gives 1.13%, 0.71% and 1.93% along a, b and c. The cell then has a = 9.684, b = 10.142 and c = 13.818 Å, with α = 81.1°, β = 76.9° and γ = 90.0°, which is 3.6% larger in volume. The fractional coordinates are left as DFT's.

#### Thermal motion

An atom of mass m has U = Σ E·e·e*/(m·ω²), averaged over the mesh's wave vectors and summed over the branches, where E is a mode's energy with its zero-point part and e the atom's part of its eigenvector. These come from the learned potential's harmonic phonons, on a mesh of 8×8×6. A finite mesh misses a little of the longest waves' motion. At 300 K the distinct sites have the following, in Å², with B = 8π²U for the mean.

| Element and Wyckoff letter | x | y | z | Least U | Middle | Greatest | Mean U | B |
| --- | --- | --- | --- | --- | --- | --- | --- | --- |
| Cl a | 0.7773 | 0.7234 | 0.7018 | 0.0412 | 0.0439 | 0.1411 | 0.0754 | 5.95 |
| Cl a | 0.2866 | 0.7072 | 0.4606 | 0.0331 | 0.0487 | 0.0647 | 0.0488 | 3.86 |
| Cl a | 0.1619 | 0.6805 | 0.7412 | 0.0332 | 0.0446 | 0.0590 | 0.0456 | 3.60 |
| Cl a | 0.9450 | 0.1979 | 0.7558 | 0.0313 | 0.0487 | 0.1131 | 0.0643 | 5.08 |
| Cl a | 0.8091 | 0.5568 | 0.0294 | 0.0399 | 0.0919 | 0.1272 | 0.0864 | 6.82 |
| Cl a | 0.5280 | 0.7564 | 0.1806 | 0.0289 | 0.0572 | 0.0903 | 0.0588 | 4.65 |
| Cl a | 0.4109 | 0.7006 | 0.9333 | 0.0340 | 0.0513 | 0.0666 | 0.0506 | 4.00 |
| Cl a | 0.7156 | 0.9350 | 0.9232 | 0.0322 | 0.0354 | 0.0453 | 0.0376 | 2.97 |
| Cl a | 0.1715 | 0.3184 | 0.9173 | 0.0333 | 0.0430 | 0.1471 | 0.0744 | 5.88 |
| Cl a | 0.5634 | 0.2497 | 0.8363 | 0.0369 | 0.0441 | 0.0688 | 0.0499 | 3.94 |
| Cl a | 0.4235 | 0.2937 | 0.1337 | 0.0465 | 0.0623 | 0.0669 | 0.0586 | 4.62 |
| Cl a | 0.3318 | 0.0014 | 0.0420 | 0.0287 | 0.0462 | 0.0488 | 0.0412 | 3.25 |
| Cl a | 0.0828 | 0.2993 | 0.3757 | 0.0305 | 0.0466 | 0.0497 | 0.0423 | 3.34 |
| Cl a | 0.7045 | 0.3160 | 0.5362 | 0.0307 | 0.0505 | 0.0620 | 0.0477 | 3.77 |
| Cl a | 0.7812 | 0.3284 | 0.2547 | 0.0323 | 0.0422 | 0.0767 | 0.0504 | 3.98 |
| Cl a | 0.1224 | 0.6750 | 0.2114 | 0.0511 | 0.0653 | 0.0887 | 0.0683 | 5.40 |
| Cl a | 0.5209 | 0.0528 | 0.3298 | 0.0315 | 0.0436 | 0.0868 | 0.0540 | 4.26 |
| Cl a | 0.9373 | 0.0098 | 0.1583 | 0.0315 | 0.0533 | 0.0756 | 0.0535 | 4.22 |
| Cl a | 0.8358 | 0.0082 | 0.4463 | 0.0268 | 0.0364 | 0.0405 | 0.0345 | 2.73 |
| Cl a | 0.6786 | 0.6874 | 0.4228 | 0.0339 | 0.0466 | 0.0653 | 0.0486 | 3.84 |
| Cl a | 0.4894 | 0.8848 | 0.5968 | 0.0308 | 0.0358 | 0.0643 | 0.0436 | 3.45 |
| Cl a | 0.2942 | 0.0274 | 0.7892 | 0.0256 | 0.0384 | 0.1093 | 0.0578 | 4.56 |
| Cl a | 0.1297 | 0.0043 | 0.5711 | 0.0252 | 0.0330 | 0.1151 | 0.0577 | 4.56 |
| Cl a | 0.2992 | 0.3273 | 0.5968 | 0.0308 | 0.0602 | 0.0669 | 0.0526 | 4.15 |
| K a | 0.7098 | 0.0404 | 0.6913 | 0.0302 | 0.0422 | 0.0999 | 0.0574 | 4.53 |
| Zn a | 0.5109 | 0.8470 | 0.0174 | 0.0307 | 0.0368 | 0.0518 | 0.0397 | 3.14 |
| Zn a | 0.8460 | 0.2457 | 0.4003 | 0.0309 | 0.0342 | 0.0408 | 0.0353 | 2.79 |
| Zn a | 0.1663 | 0.1496 | 0.6819 | 0.0331 | 0.0358 | 0.0522 | 0.0404 | 3.19 |
| Zn a | 0.6243 | 0.9135 | 0.4301 | 0.0300 | 0.0348 | 0.0436 | 0.0361 | 2.85 |
| Zn a | 0.3416 | 0.1696 | 0.9003 | 0.0331 | 0.0378 | 0.0459 | 0.0390 | 3.08 |
| Zn a | 0.2569 | 0.8152 | 0.5966 | 0.0317 | 0.0352 | 0.0437 | 0.0369 | 2.91 |
| Cs a | 0.7765 | 0.2340 | 0.0080 | 0.0313 | 0.0414 | 0.0713 | 0.0480 | 3.79 |
| Cs a | 0.0504 | 0.8180 | 0.9662 | 0.0397 | 0.0406 | 0.1035 | 0.0612 | 4.84 |
| Cs a | 0.1908 | 0.9787 | 0.3041 | 0.0293 | 0.0387 | 0.0625 | 0.0435 | 3.44 |
| Cs a | 0.9902 | 0.4993 | 0.5813 | 0.0381 | 0.0455 | 0.0903 | 0.0580 | 4.58 |
| Cs a | 0.4492 | 0.4298 | 0.3482 | 0.0356 | 0.0541 | 0.0916 | 0.0604 | 4.77 |
| Cs a | 0.4847 | 0.5331 | 0.7000 | 0.0338 | 0.0533 | 0.0958 | 0.0609 | 4.81 |
| Au a | 0.7918 | 0.6310 | 0.8645 | 0.0327 | 0.0476 | 0.1054 | 0.0619 | 4.89 |
| Au a | 0.7371 | 0.8758 | 0.1796 | 0.0263 | 0.0467 | 0.0684 | 0.0471 | 3.72 |
| Au a | 0.4228 | 0.4963 | 0.0333 | 0.0330 | 0.0378 | 0.0630 | 0.0446 | 3.52 |
| Au a | 0.8968 | 0.6849 | 0.3091 | 0.0409 | 0.0465 | 0.0536 | 0.0470 | 3.71 |
| Tl a | 0.0879 | 0.4028 | 0.1392 | 0.0430 | 0.0519 | 0.0839 | 0.0596 | 4.71 |

| T (K) | Mean U of Cl | Mean U of K | Mean U of Zn | Mean U of Cs | Mean U of Au | Mean U of Tl |
| --- | --- | --- | --- | --- | --- | --- |
| 0 | 0.0050 | 0.0059 | 0.0032 | 0.0033 | 0.0025 | 0.0029 |
| 100 | 0.0190 | 0.0200 | 0.0131 | 0.0187 | 0.0169 | 0.0200 |
| 200 | 0.0365 | 0.0386 | 0.0254 | 0.0370 | 0.0335 | 0.0398 |
| 300 | 0.0543 | 0.0574 | 0.0379 | 0.0553 | 0.0502 | 0.0596 |
| 400 | 0.0722 | 0.0764 | 0.0504 | 0.0737 | 0.0669 | 0.0794 |
| 600 | 0.1080 | 0.1143 | 0.0755 | 0.1105 | 0.1002 | 0.1191 |
| 900 | 0.1619 | 0.1713 | 0.1131 | 0.1658 | 0.1503 | 0.1787 |

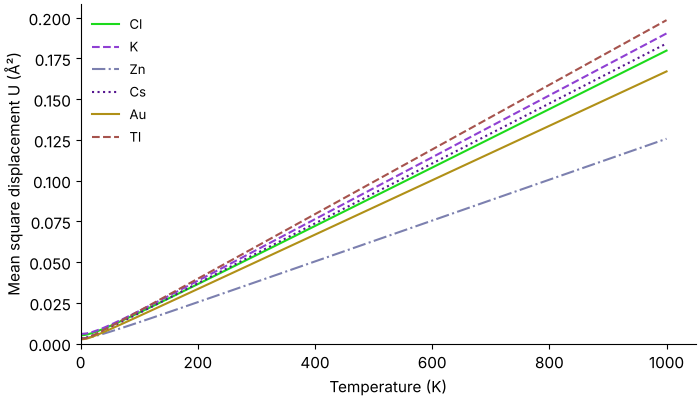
The harmonic mean square displacement along one direction in ordering F2-1, averaged over directions and over each element's atoms. What remains at 0 K is zero-point motion.

#### The strongest X-ray line, worked through

For 0 0 1, d = 13.2867 Å, so 2θ = 6.65° and sin θ/λ = 0.0376 per Å. Each element's sum is over its atoms in the calculated cell of 42, and holds their phases and thermal factors.

| Element | f (electrons) | Sum, real part | Imaginary part |
| --- | --- | --- | --- |
| Cl | 16.72 | −0.604 | −0.412 |
| K | 18.52 | −0.359 | −0.929 |
| Zn | 29.65 | −1.142 | −0.942 |
| Cs | 54.12 | −0.113 | 0.163 |
| Au | 78.37 | 1.689 | 1.290 |
| Tl | 80.29 | 0.638 | 0.763 |

Adding f times each sum gives |F| = 174.1 electrons. The line's strength is |F|² times the number of equivalent reflections, 2, times the Lorentz and polarisation factor (1 + cos²2θ)/(sin²θ·cos θ) = 592.1. Neutrons have the same form without the factor 1 + cos²2θ.

#### Lines

From 2θ = 3.1° to 70°, 733 distinct reflections reach 1% of the strongest for X-rays or for neutrons. These are the 150 strongest. Reflections that overlap are listed apart.

| h k l | d (Å) | 2θ (°) | Equivalents | X-ray F (electrons) | X-ray strength (strongest = 100) | Neutron F (fm) | Neutron strength (strongest = 100) |
| --- | --- | --- | --- | --- | --- | --- | --- |
| 0 0 1 | 13.2867 | 6.65 | 2 | 174.1 | 100.0 | 6.4 | 3.2 |
| 0 1 0 | 10.0125 | 8.82 | 2 | 144.3 | 38.9 | 22.1 | 22.0 |
| 1 0 0 | 9.4267 | 9.37 | 2 | 76.1 | 9.6 | 10.9 | 4.8 |
| 1 −1 0 | 6.9903 | 12.65 | 2 | 111.7 | 11.2 | 15.5 | 5.3 |
| 1 0 −1 | 6.9714 | 12.69 | 2 | 125.0 | 14.0 | 37.2 | 30.2 |
| 1 1 1 | 6.8040 | 13.00 | 2 | 141.4 | 17.1 | 10.0 | 2.1 |
| 1 1 0 | 6.7433 | 13.12 | 2 | 102.7 | 8.8 | 25.2 | 13.0 |
| 1 −1 1 | 6.3413 | 13.95 | 2 | 156.9 | 18.2 | 28.0 | 14.3 |
| 1 0 2 | 6.1320 | 14.43 | 2 | 176.9 | 21.6 | 48.5 | 39.8 |
| 1 1 2 | 5.5437 | 15.97 | 2 | 129.9 | 9.5 | 24.5 | 8.3 |
| 1 1 −1 | 5.4464 | 16.26 | 2 | 117.1 | 7.4 | 29.6 | 11.8 |
| 0 2 0 | 5.0063 | 17.70 | 2 | 85.3 | 3.3 | 34.4 | 13.4 |
| 1 −1 2 | 4.9629 | 17.86 | 2 | 175.3 | 13.7 | 12.7 | 1.8 |
| 0 2 1 | 4.9525 | 17.90 | 2 | 176.6 | 13.9 | 36.2 | 14.5 |
| 2 0 0 | 4.7133 | 18.81 | 2 | 87.3 | 3.1 | 30.9 | 9.6 |
| −1 1 2 | 4.6806 | 18.94 | 2 | 351.3 | 48.7 | 22.1 | 4.8 |
| 1 −2 0 | 4.4889 | 19.76 | 2 | 192.8 | 13.5 | 16.9 | 2.6 |
| 1 2 1 | 4.4770 | 19.82 | 2 | 171.0 | 10.5 | 18.9 | 3.3 |
| 0 2 −1 | 4.4562 | 19.91 | 2 | 257.9 | 23.7 | 22.6 | 4.6 |
| 0 0 3 | 4.4289 | 20.03 | 2 | 172.0 | 10.4 | 6.1 | 0.3 |
| 1 2 0 | 4.3569 | 20.37 | 2 | 178.8 | 10.9 | 23.8 | 4.9 |
| 0 2 2 | 4.3450 | 20.42 | 2 | 176.8 | 10.6 | 54.6 | 25.6 |
| 2 −1 0 | 4.3249 | 20.52 | 2 | 247.6 | 20.5 | 14.8 | 1.9 |
| 0 1 3 | 4.3127 | 20.58 | 2 | 161.7 | 8.7 | 12.7 | 1.4 |
| 1 1 3 | 4.2715 | 20.78 | 2 | 279.4 | 25.5 | 38.1 | 12.1 |
| 1 −2 1 | 4.2098 | 21.09 | 2 | 201.4 | 12.8 | 17.9 | 2.6 |
| 2 1 0 | 4.2065 | 21.10 | 2 | 282.0 | 25.1 | 11.7 | 1.1 |
| 2 0 −1 | 4.1525 | 21.38 | 2 | 80.0 | 2.0 | 54.2 | 23.1 |
| 2 1 2 | 4.0912 | 21.71 | 2 | 327.7 | 32.0 | 13.1 | 1.3 |
| 1 −1 3 | 3.8444 | 23.12 | 2 | 310.0 | 25.1 | 30.0 | 6.1 |
| −1 2 2 | 3.7793 | 23.52 | 2 | 183.4 | 8.5 | 47.6 | 14.8 |
| 2 1 −1 | 3.7295 | 23.84 | 2 | 86.0 | 1.8 | 44.0 | 12.3 |
| 0 2 −2 | 3.7230 | 23.88 | 2 | 288.9 | 20.4 | 55.1 | 19.3 |
| 1 0 −3 | 3.6959 | 24.06 | 2 | 228.9 | 12.6 | 18.3 | 2.1 |
| 1 −2 2 | 3.6623 | 24.28 | 2 | 187.7 | 8.3 | 31.2 | 6.0 |
| 1 2 3 | 3.5736 | 24.90 | 2 | 222.5 | 11.1 | 57.5 | 19.4 |
| 2 1 3 | 3.5725 | 24.90 | 2 | 85.5 | 1.6 | 47.7 | 13.3 |
| 2 2 1 | 3.5024 | 25.41 | 2 | 195.3 | 8.2 | 36.9 | 7.7 |
| 2 0 −2 | 3.4857 | 25.53 | 2 | 192.5 | 7.9 | 40.6 | 9.2 |
| 2 −2 1 | 3.4299 | 25.96 | 2 | 178.8 | 6.6 | 50.5 | 13.8 |
| −2 1 2 | 3.4108 | 26.10 | 2 | 255.2 | 13.2 | 60.6 | 19.6 |
| 2 2 2 | 3.4020 | 26.17 | 2 | 160.4 | 5.2 | 44.6 | 10.6 |
| 2 2 0 | 3.3716 | 26.41 | 2 | 318.0 | 20.0 | 42.5 | 9.4 |
| 0 3 1 | 3.3663 | 26.46 | 2 | 198.8 | 7.8 | 47.4 | 11.7 |
| 1 1 4 | 3.3633 | 26.48 | 2 | 194.4 | 7.4 | 34.8 | 6.3 |
| 2 −1 3 | 3.3392 | 26.67 | 2 | 284.9 | 15.7 | 92.6 | 44.0 |
| 0 3 0 | 3.3375 | 26.69 | 2 | 67.5 | 0.9 | 96.0 | 47.2 |
| −2 2 1 | 3.3325 | 26.73 | 2 | 207.0 | 8.3 | 82.2 | 34.5 |
| 0 1 4 | 3.3146 | 26.88 | 2 | 185.6 | 6.6 | 60.6 | 18.6 |
| 1 1 −3 | 3.3125 | 26.89 | 2 | 236.2 | 10.6 | 19.3 | 1.9 |
| 1 2 −2 | 3.2926 | 27.06 | 2 | 80.4 | 1.2 | 84.9 | 36.0 |
| 3 0 1 | 3.2280 | 27.61 | 2 | 241.0 | 10.4 | 28.7 | 3.9 |
| −1 2 3 | 3.2075 | 27.79 | 2 | 289.3 | 14.8 | 86.6 | 35.6 |
| 0 3 2 | 3.1936 | 27.92 | 2 | 365.3 | 23.4 | 64.1 | 19.3 |
| 1 3 1 | 3.1922 | 27.93 | 2 | 171.4 | 5.2 | 51.8 | 12.6 |
| 2 1 −2 | 3.1846 | 27.99 | 2 | 57.5 | 0.6 | 46.1 | 9.9 |
| 1 −3 0 | 3.1824 | 28.01 | 2 | 369.3 | 23.8 | 66.1 | 20.4 |
| 2 −2 2 | 3.1706 | 28.12 | 2 | 285.6 | 14.1 | 63.4 | 18.6 |
| −1 3 1 | 3.1486 | 28.32 | 2 | 314.1 | 16.8 | 34.0 | 5.3 |
| 3 0 0 | 3.1422 | 28.38 | 2 | 314.4 | 16.8 | 62.6 | 17.9 |
| 2 2 3 | 3.1217 | 28.57 | 2 | 153.3 | 3.9 | 82.7 | 30.8 |
| 0 3 −1 | 3.1215 | 28.57 | 2 | 183.5 | 5.6 | 53.0 | 12.6 |
| 1 −2 3 | 3.1006 | 28.77 | 2 | 343.0 | 19.4 | 100.0 | 44.4 |
| 1 3 2 | 3.0967 | 28.81 | 2 | 345.5 | 19.6 | 80.9 | 29.0 |
| 0 2 −3 | 3.0822 | 28.95 | 2 | 45.1 | 0.3 | 62.8 | 17.3 |
| 2 2 −1 | 3.0752 | 29.01 | 2 | 235.4 | 9.0 | 27.1 | 3.2 |
| 3 1 1 | 3.0738 | 29.03 | 2 | 380.1 | 23.4 | 151.3 | 100.0 |
| 3 −1 1 | 3.0707 | 29.06 | 2 | 30.3 | 0.1 | 41.5 | 7.5 |
| 1 −1 4 | 3.0707 | 29.06 | 2 | 341.6 | 18.8 | 139.0 | 84.2 |
| 3 −1 0 | 3.0294 | 29.46 | 2 | 205.0 | 6.6 | 52.8 | 11.8 |
| 3 1 2 | 3.0226 | 29.53 | 2 | 210.0 | 6.9 | 81.1 | 27.8 |
| 1 2 4 | 3.0220 | 29.54 | 2 | 543.5 | 46.0 | 144.2 | 87.9 |
| −2 2 2 | 3.0211 | 29.54 | 2 | 199.0 | 6.2 | 44.9 | 8.5 |
| 0 1 −4 | 3.0124 | 29.63 | 2 | 116.1 | 2.1 | 49.8 | 10.4 |
| 0 2 4 | 2.9967 | 29.79 | 2 | 187.9 | 5.4 | 84.4 | 29.6 |
| 3 −1 2 | 2.9557 | 30.21 | 2 | 18.4 | 0.1 | 57.0 | 13.1 |
| −1 1 4 | 2.9343 | 30.44 | 2 | 224.6 | 7.4 | 75.0 | 22.4 |
| 3 0 −1 | 2.9121 | 30.68 | 2 | 323.3 | 15.0 | 55.0 | 11.9 |
| 2 0 −3 | 2.9118 | 30.68 | 2 | 227.0 | 7.4 | 25.7 | 2.6 |
| 0 3 3 | 2.8966 | 30.84 | 2 | 139.8 | 2.8 | 45.2 | 8.0 |
| −2 1 3 | 2.8964 | 30.85 | 2 | 429.6 | 26.2 | 103.9 | 42.1 |
| 1 3 −1 | 2.8888 | 30.93 | 2 | 36.1 | 0.2 | 45.2 | 7.9 |
| −3 1 1 | 2.8489 | 31.37 | 2 | 188.3 | 4.9 | 67.5 | 17.2 |
| 2 −1 4 | 2.8351 | 31.53 | 2 | 317.9 | 13.7 | 63.2 | 14.9 |
| 1 2 −3 | 2.7840 | 32.12 | 2 | 298.7 | 11.6 | 37.0 | 4.9 |
| 2 −3 0 | 2.7713 | 32.28 | 2 | 204.0 | 5.4 | 62.9 | 14.1 |
| 2 3 1 | 2.7679 | 32.32 | 2 | 359.7 | 16.6 | 55.0 | 10.8 |
| 3 1 −1 | 2.7464 | 32.58 | 2 | 164.7 | 3.4 | 66.9 | 15.7 |
| 3 −1 3 | 2.7296 | 32.78 | 2 | 184.2 | 4.2 | 46.7 | 7.6 |
| 3 2 1 | 2.7151 | 32.96 | 2 | 167.1 | 3.4 | 62.4 | 13.4 |
| −1 2 4 | 2.7145 | 32.97 | 2 | 206.6 | 5.2 | 64.3 | 14.2 |
| 2 −3 1 | 2.7142 | 32.98 | 2 | 228.9 | 6.4 | 77.8 | 20.8 |
| −2 3 1 | 2.7116 | 33.01 | 2 | 208.2 | 5.3 | 91.4 | 28.7 |
| 3 −2 1 | 2.7108 | 33.02 | 2 | 231.8 | 6.6 | 86.0 | 25.4 |
| 1 1 −4 | 2.7032 | 33.11 | 2 | 296.4 | 10.7 | 83.8 | 24.0 |
| 3 2 2 | 2.7029 | 33.12 | 2 | 156.9 | 3.0 | 48.0 | 7.9 |
| 2 3 0 | 2.6787 | 33.42 | 2 | 270.1 | 8.7 | 65.0 | 14.2 |
| 3 0 −2 | 2.6181 | 34.22 | 2 | 221.9 | 5.6 | 54.3 | 9.5 |
| −3 1 2 | 2.5926 | 34.57 | 2 | 72.9 | 0.6 | 52.7 | 8.7 |
| 2 0 5 | 2.5816 | 34.72 | 2 | 157.2 | 2.7 | 60.0 | 11.2 |
| −2 3 2 | 2.5556 | 35.09 | 2 | 119.6 | 1.5 | 55.1 | 9.3 |
| 1 −1 5 | 2.5337 | 35.40 | 2 | 227.8 | 5.5 | 54.5 | 9.0 |
| 0 2 5 | 2.5194 | 35.61 | 2 | 273.8 | 7.8 | 31.1 | 2.9 |
| 0 4 0 | 2.5031 | 35.85 | 2 | 125.5 | 1.6 | 54.7 | 8.8 |
| 2 0 −4 | 2.4625 | 36.46 | 2 | 180.7 | 3.2 | 59.3 | 10.0 |
| 1 4 1 | 2.4520 | 36.62 | 2 | 174.2 | 3.0 | 55.8 | 8.8 |
| 2 2 5 | 2.4323 | 36.93 | 2 | 160.0 | 2.5 | 59.2 | 9.8 |
| 1 4 2 | 2.4248 | 37.04 | 2 | 180.7 | 3.1 | 88.1 | 21.6 |
| 2 2 −3 | 2.3886 | 37.63 | 2 | 122.2 | 1.4 | 57.4 | 8.9 |
| −1 4 2 | 2.3663 | 38.00 | 2 | 170.3 | 2.6 | 62.6 | 10.4 |
| 1 −4 1 | 2.3610 | 38.08 | 2 | 209.5 | 3.9 | 53.5 | 7.6 |
| 4 −1 1 | 2.3544 | 38.19 | 2 | 304.2 | 8.2 | 38.9 | 4.0 |
| 3 3 2 | 2.3297 | 38.62 | 2 | 132.6 | 1.5 | 64.2 | 10.6 |
| −4 1 2 | 2.0668 | 43.77 | 2 | 78.6 | 0.4 | 69.5 | 10.0 |
| 3 0 6 | 2.0440 | 44.28 | 2 | 301.6 | 5.8 | 74.7 | 11.3 |
| −2 4 3 | 2.0300 | 44.60 | 2 | 188.4 | 2.2 | 84.9 | 14.4 |
| −3 3 3 | 2.0141 | 44.97 | 2 | 353.1 | 7.7 | 51.1 | 5.1 |
| 4 0 5 | 2.0060 | 45.16 | 2 | 92.7 | 0.5 | 64.1 | 8.0 |
| 3 4 1 | 1.9797 | 45.80 | 2 | 156.0 | 1.4 | 86.4 | 14.2 |
| 2 −4 3 | 1.9753 | 45.91 | 2 | 236.1 | 3.3 | 81.0 | 12.4 |
| 4 3 2 | 1.9688 | 46.07 | 2 | 177.3 | 1.8 | 65.5 | 8.1 |
| 1 −3 5 | 1.9687 | 46.07 | 2 | 199.4 | 2.3 | 75.5 | 10.7 |
| 2 4 −2 | 1.9346 | 46.93 | 2 | 266.7 | 4.0 | 86.2 | 13.6 |
| 1 2 7 | 1.9207 | 47.29 | 2 | 64.9 | 0.2 | 71.6 | 9.2 |
| 3 −4 2 | 1.9188 | 47.34 | 2 | 140.9 | 1.1 | 67.3 | 8.1 |
| 0 0 7 | 1.8981 | 47.89 | 2 | 310.1 | 5.2 | 75.3 | 10.0 |
| 1 −4 4 | 1.8826 | 48.31 | 2 | 142.2 | 1.1 | 97.1 | 16.4 |
| 2 2 −5 | 1.8565 | 49.03 | 2 | 90.1 | 0.4 | 67.0 | 7.6 |
| 3 1 7 | 1.8334 | 49.69 | 2 | 186.3 | 1.7 | 74.1 | 9.1 |
| 2 −4 4 | 1.8312 | 49.75 | 2 | 214.3 | 2.3 | 91.5 | 13.8 |
| 3 −4 3 | 1.8302 | 49.78 | 2 | 126.8 | 0.8 | 67.4 | 7.5 |
| −5 1 1 | 1.7988 | 50.71 | 2 | 324.6 | 5.0 | 105.8 | 17.9 |
| 5 −2 2 | 1.7982 | 50.73 | 2 | 77.3 | 0.3 | 87.7 | 12.3 |
| 4 3 5 | 1.7918 | 50.92 | 2 | 304.6 | 4.3 | 95.3 | 14.4 |
| −1 5 4 | 1.7842 | 51.16 | 2 | 157.4 | 1.1 | 81.3 | 10.4 |
| 5 0 5 | 1.7369 | 52.65 | 2 | 169.7 | 1.2 | 72.8 | 8.0 |
| 5 1 5 | 1.7322 | 52.81 | 2 | 184.7 | 1.5 | 80.5 | 9.7 |
| −2 3 6 | 1.7280 | 52.94 | 2 | 162.2 | 1.1 | 79.5 | 9.4 |
| 4 2 −3 | 1.7269 | 52.98 | 2 | 226.5 | 2.2 | 91.0 | 12.4 |
| 2 1 8 | 1.7116 | 53.49 | 2 | 246.0 | 2.5 | 85.3 | 10.7 |
| −1 3 7 | 1.6865 | 54.35 | 2 | 319.8 | 4.1 | 103.6 | 15.3 |
| 0 1 8 | 1.6823 | 54.50 | 2 | 252.8 | 2.6 | 94.2 | 12.6 |
| 5 2 −1 | 1.6722 | 54.86 | 2 | 164.7 | 1.1 | 90.5 | 11.6 |
| 0 6 0 | 1.6688 | 54.98 | 2 | 165.6 | 1.1 | 74.2 | 7.7 |
| 4 −3 5 | 1.6551 | 55.48 | 2 | 174.2 | 1.2 | 87.1 | 10.5 |
| 5 −3 3 | 1.6279 | 56.48 | 2 | 186.0 | 1.3 | 77.1 | 8.0 |
| −1 6 3 | 1.6125 | 57.07 | 2 | 227.9 | 1.9 | 105.0 | 14.6 |
| 4 0 −5 | 1.5915 | 57.90 | 2 | 156.2 | 0.9 | 75.6 | 7.4 |
| 6 1 3 | 1.5859 | 58.12 | 2 | 278.4 | 2.7 | 88.5 | 10.1 |
| 2 6 3 | 1.5828 | 58.24 | 2 | 225.1 | 1.7 | 87.8 | 9.9 |

### Ordering F2-2

DFT's static cell, in P1, has a = 9.550, b = 10.078 and c = 13.587 Å, with α = 81.6°, β = 77.4° and γ = 88.2°. The thermal strain comes from the learned potential's phonons in twelve strained cells. To first order it is the elastic compliance times Σ E·γ/V, where E is a mode's energy with its zero-point part, γ its Grüneisen tensor and V the volume. At 300 K that gives 1.48%, 1.04% and 1.38% along a, b and c. The cell then has a = 9.692, b = 10.183 and c = 13.773 Å, with α = 82.5°, β = 77.3° and γ = 89.7°, which is 4.1% larger in volume. The fractional coordinates are left as DFT's.

#### Thermal motion

An atom of mass m has U = Σ E·e·e*/(m·ω²), averaged over the mesh's wave vectors and summed over the branches, where E is a mode's energy with its zero-point part and e the atom's part of its eigenvector. These come from the learned potential's harmonic phonons, on a mesh of 8×8×6. A finite mesh misses a little of the longest waves' motion. At 300 K the distinct sites have the following, in Å², with B = 8π²U for the mean.

| Element and Wyckoff letter | x | y | z | Least U | Middle | Greatest | Mean U | B |
| --- | --- | --- | --- | --- | --- | --- | --- | --- |
| Cl a | 0.7766 | 0.7155 | 0.7089 | 0.0425 | 0.0438 | 0.1158 | 0.0674 | 5.32 |
| Cl a | 0.2875 | 0.7043 | 0.4627 | 0.0311 | 0.0461 | 0.0615 | 0.0462 | 3.65 |
| Cl a | 0.1650 | 0.6798 | 0.7406 | 0.0312 | 0.0470 | 0.0530 | 0.0437 | 3.45 |
| Cl a | 0.9417 | 0.2122 | 0.7568 | 0.0310 | 0.0448 | 0.0811 | 0.0523 | 4.13 |
| Cl a | 0.8284 | 0.5533 | 0.0313 | 0.0384 | 0.0811 | 0.0892 | 0.0696 | 5.49 |
| Cl a | 0.5355 | 0.7535 | 0.1757 | 0.0302 | 0.0570 | 0.0788 | 0.0553 | 4.37 |
| Cl a | 0.4294 | 0.7126 | 0.9199 | 0.0331 | 0.0445 | 0.0661 | 0.0479 | 3.78 |
| Cl a | 0.7278 | 0.9374 | 0.9247 | 0.0321 | 0.0338 | 0.0407 | 0.0356 | 2.81 |
| Cl a | 0.1568 | 0.3161 | 0.9305 | 0.0311 | 0.0407 | 0.1167 | 0.0628 | 4.96 |
| Cl a | 0.5539 | 0.2531 | 0.8384 | 0.0350 | 0.0390 | 0.0585 | 0.0441 | 3.49 |
| Cl a | 0.4091 | 0.3121 | 0.1280 | 0.0458 | 0.0536 | 0.0680 | 0.0558 | 4.41 |
| Cl a | 0.3399 | 0.0053 | 0.0429 | 0.0287 | 0.0408 | 0.0515 | 0.0403 | 3.18 |
| Cl a | 0.0826 | 0.2883 | 0.3765 | 0.0288 | 0.0425 | 0.0472 | 0.0395 | 3.12 |
| Cl a | 0.7063 | 0.3187 | 0.5349 | 0.0288 | 0.0502 | 0.0618 | 0.0470 | 3.71 |
| Cl a | 0.7787 | 0.3251 | 0.2559 | 0.0318 | 0.0387 | 0.0699 | 0.0468 | 3.69 |
| Cl a | 0.1264 | 0.6644 | 0.2111 | 0.0415 | 0.0508 | 0.0706 | 0.0543 | 4.29 |
| Cl a | 0.5161 | 0.0535 | 0.3270 | 0.0312 | 0.0433 | 0.0807 | 0.0517 | 4.08 |
| Cl a | 0.9372 | 0.0076 | 0.1575 | 0.0316 | 0.0495 | 0.0728 | 0.0513 | 4.05 |
| Cl a | 0.8336 | 0.0047 | 0.4425 | 0.0252 | 0.0356 | 0.0392 | 0.0333 | 2.63 |
| Cl a | 0.6797 | 0.6889 | 0.4189 | 0.0321 | 0.0418 | 0.0677 | 0.0472 | 3.72 |
| Cl a | 0.4856 | 0.8875 | 0.5947 | 0.0292 | 0.0350 | 0.0594 | 0.0412 | 3.25 |
| Cl a | 0.2885 | 0.0299 | 0.7923 | 0.0264 | 0.0369 | 0.0751 | 0.0462 | 3.64 |
| Cl a | 0.1176 | 0.0021 | 0.5771 | 0.0256 | 0.0336 | 0.0904 | 0.0499 | 3.94 |
| Cl a | 0.2995 | 0.3208 | 0.5970 | 0.0294 | 0.0572 | 0.0668 | 0.0511 | 4.04 |
| K a | 0.0813 | 0.3930 | 0.1448 | 0.0375 | 0.0461 | 0.0628 | 0.0488 | 3.85 |
| Zn a | 0.5219 | 0.8496 | 0.0136 | 0.0316 | 0.0346 | 0.0457 | 0.0373 | 2.95 |
| Zn a | 0.8458 | 0.2407 | 0.3998 | 0.0290 | 0.0335 | 0.0388 | 0.0337 | 2.66 |
| Zn a | 0.1620 | 0.1512 | 0.6829 | 0.0312 | 0.0356 | 0.0448 | 0.0372 | 2.94 |
| Zn a | 0.6199 | 0.9155 | 0.4291 | 0.0289 | 0.0353 | 0.0395 | 0.0346 | 2.73 |
| Zn a | 0.3343 | 0.1719 | 0.9034 | 0.0314 | 0.0350 | 0.0397 | 0.0354 | 2.79 |
| Zn a | 0.2546 | 0.8154 | 0.5985 | 0.0318 | 0.0342 | 0.0388 | 0.0350 | 2.76 |
| Cs a | 0.7637 | 0.2347 | 0.0135 | 0.0287 | 0.0379 | 0.0655 | 0.0440 | 3.48 |
| Cs a | 0.0623 | 0.8134 | 0.9677 | 0.0364 | 0.0403 | 0.0692 | 0.0486 | 3.84 |
| Cs a | 0.1890 | 0.9667 | 0.3052 | 0.0295 | 0.0370 | 0.0560 | 0.0408 | 3.22 |
| Cs a | 0.9924 | 0.5016 | 0.5751 | 0.0392 | 0.0424 | 0.0794 | 0.0536 | 4.24 |
| Cs a | 0.4447 | 0.4273 | 0.3486 | 0.0340 | 0.0562 | 0.0838 | 0.0580 | 4.58 |
| Cs a | 0.4914 | 0.5338 | 0.6906 | 0.0329 | 0.0502 | 0.0748 | 0.0526 | 4.16 |
| Au a | 0.8018 | 0.6251 | 0.8688 | 0.0326 | 0.0408 | 0.0925 | 0.0553 | 4.37 |
| Au a | 0.7409 | 0.8731 | 0.1775 | 0.0272 | 0.0431 | 0.0663 | 0.0455 | 3.59 |
| Au a | 0.4278 | 0.5107 | 0.0230 | 0.0321 | 0.0358 | 0.0668 | 0.0449 | 3.55 |
| Au a | 0.8995 | 0.6815 | 0.3069 | 0.0344 | 0.0416 | 0.0483 | 0.0414 | 3.27 |
| Tl a | 0.7159 | 0.0451 | 0.6952 | 0.0316 | 0.0441 | 0.0847 | 0.0534 | 4.22 |

| T (K) | Mean U of Cl | Mean U of K | Mean U of Zn | Mean U of Cs | Mean U of Au | Mean U of Tl |
| --- | --- | --- | --- | --- | --- | --- |
| 0 | 0.0049 | 0.0053 | 0.0032 | 0.0032 | 0.0025 | 0.0028 |
| 100 | 0.0173 | 0.0171 | 0.0123 | 0.0168 | 0.0158 | 0.0180 |
| 200 | 0.0331 | 0.0328 | 0.0239 | 0.0332 | 0.0313 | 0.0357 |
| 300 | 0.0492 | 0.0488 | 0.0355 | 0.0496 | 0.0468 | 0.0534 |
| 400 | 0.0654 | 0.0649 | 0.0473 | 0.0661 | 0.0624 | 0.0712 |
| 600 | 0.0978 | 0.0971 | 0.0708 | 0.0991 | 0.0935 | 0.1068 |
| 900 | 0.1466 | 0.1455 | 0.1060 | 0.1486 | 0.1402 | 0.1602 |

#### The strongest X-ray line, worked through

For 2 −1 0, d = 4.3193 Å, so 2θ = 20.55° and sin θ/λ = 0.1158 per Å. Each element's sum is over its atoms in the calculated cell of 42, and holds their phases and thermal factors.

| Element | f (electrons) | Sum, real part | Imaginary part |
| --- | --- | --- | --- |
| Cl | 14.73 | 1.557 | −2.808 |
| K | 16.27 | 0.116 | −0.939 |
| Zn | 27.38 | −1.881 | 2.011 |
| Cs | 49.57 | −4.197 | 2.937 |
| Au | 74.06 | 0.374 | 0.707 |
| Tl | 75.65 | −0.692 | 0.598 |

Adding f times each sum gives |F| = 354.5 electrons. The line's strength is |F|² times the number of equivalent reflections, 2, times the Lorentz and polarisation factor (1 + cos²2θ)/(sin²θ·cos θ) = 60.0. Neutrons have the same form without the factor 1 + cos²2θ.

#### Lines

From 2θ = 3.1° to 70°, 819 distinct reflections reach 1% of the strongest for X-rays or for neutrons. These are the 150 strongest. Reflections that overlap are listed apart.

| h k l | d (Å) | 2θ (°) | Equivalents | X-ray F (electrons) | X-ray strength (strongest = 100) | Neutron F (fm) | Neutron strength (strongest = 100) |
| --- | --- | --- | --- | --- | --- | --- | --- |
| 0 0 1 | 13.3186 | 6.63 | 2 | 71.9 | 40.9 | 4.0 | 1.2 |
| 0 1 0 | 10.0942 | 8.75 | 2 | 131.5 | 78.1 | 29.3 | 38.1 |
| 1 0 0 | 9.4521 | 9.35 | 2 | 157.8 | 98.6 | 16.3 | 10.3 |
| 0 1 −1 | 7.5778 | 11.67 | 2 | 115.0 | 33.5 | 17.9 | 8.0 |
| 1 0 −1 | 7.0114 | 12.61 | 2 | 115.1 | 28.6 | 36.1 | 27.9 |
| 1 −1 0 | 6.9817 | 12.67 | 2 | 94.5 | 19.1 | 16.5 | 5.8 |
| 1 1 0 | 6.8202 | 12.97 | 2 | 86.7 | 15.3 | 20.0 | 8.1 |
| 1 1 1 | 6.7945 | 13.02 | 2 | 84.0 | 14.3 | 9.7 | 1.9 |
| 1 −1 1 | 6.3752 | 13.88 | 2 | 117.8 | 24.7 | 25.7 | 11.8 |
| 1 0 2 | 6.1176 | 14.47 | 2 | 93.4 | 14.2 | 42.4 | 29.4 |
| −1 1 1 | 6.0083 | 14.73 | 2 | 104.5 | 17.2 | 17.7 | 4.9 |
| 0 1 2 | 5.9300 | 14.93 | 2 | 133.2 | 27.2 | 6.6 | 0.7 |
| 1 1 −1 | 5.5376 | 15.99 | 2 | 41.0 | 2.2 | 28.8 | 11.1 |
| 1 1 2 | 5.4965 | 16.11 | 2 | 187.1 | 46.0 | 31.5 | 13.2 |
| 0 2 0 | 5.0471 | 17.56 | 2 | 51.0 | 2.9 | 31.3 | 10.9 |
| 1 −1 2 | 5.0020 | 17.72 | 2 | 147.2 | 23.4 | 9.4 | 1.0 |
| 1 0 −2 | 4.9528 | 17.89 | 2 | 112.6 | 13.4 | 5.1 | 0.3 |
| 0 2 1 | 4.9406 | 17.94 | 2 | 139.8 | 20.6 | 31.5 | 10.6 |
| 2 0 0 | 4.7261 | 18.76 | 2 | 143.2 | 19.7 | 34.6 | 11.7 |
| −1 1 2 | 4.6543 | 19.05 | 2 | 310.4 | 89.6 | 21.5 | 4.4 |
| 0 2 −1 | 4.5259 | 19.60 | 2 | 284.5 | 71.0 | 23.5 | 5.0 |
| 1 −2 0 | 4.4962 | 19.73 | 2 | 211.6 | 38.8 | 26.7 | 6.4 |
| 1 2 1 | 4.4887 | 19.76 | 2 | 284.3 | 69.7 | 14.8 | 2.0 |
| 0 0 3 | 4.4395 | 19.98 | 2 | 282.7 | 67.4 | 16.5 | 2.4 |
| 1 2 0 | 4.4094 | 20.12 | 2 | 150.8 | 18.9 | 21.0 | 3.8 |
| 2 −1 0 | 4.3193 | 20.55 | 2 | 354.5 | 100.0 | 22.6 | 4.2 |
| 0 2 2 | 4.3051 | 20.61 | 2 | 73.7 | 4.3 | 47.2 | 18.2 |
| 0 1 3 | 4.2772 | 20.75 | 2 | 166.6 | 21.6 | 9.7 | 0.8 |
| 1 −2 1 | 4.2441 | 20.91 | 2 | 204.3 | 32.0 | 18.6 | 2.7 |
| 2 1 0 | 4.2421 | 20.92 | 2 | 316.3 | 76.7 | 13.7 | 1.5 |
| 1 1 3 | 4.2329 | 20.97 | 2 | 266.8 | 54.3 | 34.7 | 9.6 |
| 2 0 −1 | 4.1728 | 21.28 | 2 | 150.6 | 16.8 | 55.5 | 23.7 |
| 1 2 2 | 4.1132 | 21.59 | 2 | 145.9 | 15.3 | 3.7 | 0.1 |
| 2 1 2 | 4.0775 | 21.78 | 2 | 324.4 | 74.2 | 13.5 | 1.3 |
| 1 2 −1 | 3.9373 | 22.56 | 2 | 161.2 | 17.0 | 8.9 | 0.5 |
| 1 −1 3 | 3.8747 | 22.93 | 2 | 245.3 | 38.1 | 25.8 | 4.4 |
| 0 2 −2 | 3.7889 | 23.46 | 2 | 277.8 | 46.6 | 62.4 | 24.8 |
| 2 1 −1 | 3.7745 | 23.55 | 2 | 157.5 | 14.9 | 52.9 | 17.7 |
| −1 2 2 | 3.7480 | 23.72 | 2 | 128.5 | 9.8 | 44.2 | 12.2 |
| 1 0 −3 | 3.7148 | 23.94 | 2 | 251.7 | 36.7 | 20.4 | 2.5 |
| 1 −2 2 | 3.7051 | 24.00 | 2 | 227.7 | 29.9 | 37.4 | 8.5 |
| −1 1 3 | 3.6298 | 24.50 | 2 | 196.0 | 21.2 | 23.3 | 3.2 |
| 2 1 3 | 3.5500 | 25.06 | 2 | 170.7 | 15.3 | 57.2 | 18.4 |
| 1 2 3 | 3.5387 | 25.15 | 2 | 163.3 | 13.9 | 53.2 | 15.8 |
| 2 2 1 | 3.5205 | 25.28 | 2 | 187.8 | 18.2 | 38.0 | 8.0 |
| 2 0 −2 | 3.5057 | 25.39 | 2 | 187.7 | 18.0 | 29.4 | 4.7 |
| 2 2 0 | 3.4101 | 26.11 | 2 | 241.0 | 28.0 | 39.3 | 8.0 |
| −2 1 2 | 3.4046 | 26.15 | 2 | 244.6 | 28.8 | 68.5 | 24.2 |
| 2 2 2 | 3.3972 | 26.21 | 2 | 262.9 | 33.1 | 51.3 | 13.5 |
| 1 0 4 | 3.3836 | 26.32 | 2 | 161.0 | 12.3 | 29.9 | 4.6 |
| 0 3 0 | 3.3647 | 26.47 | 2 | 118.9 | 6.6 | 101.9 | 52.5 |
| 1 1 −3 | 3.3584 | 26.52 | 2 | 230.9 | 24.9 | 21.2 | 2.3 |
| 1 2 −2 | 3.3547 | 26.55 | 2 | 58.1 | 1.6 | 79.7 | 31.9 |
| 2 −1 3 | 3.3490 | 26.60 | 2 | 261.0 | 31.6 | 80.5 | 32.4 |
| −2 2 1 | 3.3187 | 26.84 | 2 | 238.9 | 26.0 | 99.6 | 48.8 |
| 0 1 4 | 3.2940 | 27.05 | 2 | 197.1 | 17.4 | 64.1 | 19.9 |
| 3 0 1 | 3.2302 | 27.59 | 2 | 175.1 | 13.2 | 25.7 | 3.1 |
| 2 1 −2 | 3.2260 | 27.63 | 2 | 84.8 | 3.1 | 49.7 | 11.5 |
| 1 3 1 | 3.2070 | 27.80 | 2 | 158.5 | 10.6 | 45.3 | 9.4 |
| 1 −3 0 | 3.1936 | 27.91 | 2 | 276.7 | 32.1 | 57.9 | 15.3 |
| 2 −2 2 | 3.1876 | 27.97 | 2 | 286.6 | 34.2 | 61.3 | 17.1 |
| −1 2 3 | 3.1789 | 28.05 | 2 | 377.7 | 59.1 | 97.0 | 42.6 |
| 0 3 2 | 3.1766 | 28.07 | 2 | 376.6 | 58.7 | 61.5 | 17.1 |
| 0 3 −1 | 3.1646 | 28.18 | 2 | 233.9 | 22.5 | 50.6 | 11.5 |
| 3 0 0 | 3.1507 | 28.30 | 2 | 297.3 | 35.9 | 66.3 | 19.5 |
| −1 3 1 | 3.1418 | 28.38 | 2 | 352.3 | 50.1 | 46.7 | 9.6 |
| 1 −2 3 | 3.1396 | 28.40 | 2 | 366.0 | 54.0 | 103.5 | 47.3 |
| 0 2 −3 | 3.1346 | 28.45 | 2 | 132.9 | 7.1 | 69.4 | 21.2 |
| 3 0 2 | 3.1278 | 28.51 | 2 | 200.0 | 16.0 | 39.6 | 6.9 |
| 2 2 −1 | 3.1222 | 28.57 | 2 | 260.1 | 27.0 | 35.8 | 5.6 |
| 2 2 3 | 3.1026 | 28.75 | 2 | 215.9 | 18.3 | 90.9 | 35.6 |
| 1 −1 4 | 3.0931 | 28.84 | 2 | 425.5 | 70.7 | 152.7 | 100.0 |
| 1 3 2 | 3.0898 | 28.87 | 2 | 315.2 | 38.7 | 85.0 | 30.9 |
| 3 1 1 | 3.0837 | 28.93 | 2 | 388.8 | 58.6 | 147.5 | 92.8 |
| 2 0 4 | 3.0588 | 29.17 | 2 | 252.7 | 24.3 | 27.4 | 3.2 |
| 3 −1 0 | 3.0279 | 29.48 | 2 | 182.7 | 12.4 | 49.7 | 10.2 |
| 3 1 2 | 3.0209 | 29.55 | 2 | 247.0 | 22.6 | 84.9 | 29.6 |
| −2 2 2 | 3.0041 | 29.71 | 2 | 274.9 | 27.7 | 66.8 | 18.1 |
| 1 2 4 | 2.9897 | 29.86 | 2 | 514.5 | 96.0 | 144.8 | 84.3 |
| 0 2 4 | 2.9650 | 30.12 | 2 | 84.4 | 2.5 | 73.6 | 21.4 |
| 3 −1 2 | 2.9555 | 30.22 | 2 | 118.3 | 4.9 | 53.2 | 11.1 |
| 1 0 −4 | 2.9432 | 30.34 | 2 | 144.3 | 7.3 | 54.4 | 11.5 |
| 3 0 −1 | 2.9247 | 30.54 | 2 | 284.2 | 27.9 | 41.1 | 6.5 |
| −1 1 4 | 2.9247 | 30.54 | 2 | 206.3 | 14.7 | 72.8 | 20.4 |
| −2 1 3 | 2.8926 | 30.89 | 2 | 435.9 | 64.0 | 102.7 | 39.8 |
| 0 3 −2 | 2.8553 | 31.30 | 2 | 174.9 | 10.0 | 8.0 | 0.2 |
| −3 1 1 | 2.8480 | 31.38 | 2 | 120.8 | 4.8 | 66.8 | 16.3 |
| 2 −1 4 | 2.8448 | 31.42 | 2 | 301.0 | 29.4 | 57.7 | 12.2 |
| 1 2 −3 | 2.8343 | 31.54 | 2 | 223.4 | 16.1 | 29.4 | 3.1 |
| 2 3 1 | 2.7867 | 32.09 | 2 | 393.6 | 48.1 | 63.5 | 14.2 |
| 2 −3 0 | 2.7719 | 32.27 | 2 | 200.8 | 12.4 | 61.5 | 13.1 |
| 3 1 −1 | 2.7718 | 32.27 | 2 | 211.4 | 13.7 | 75.0 | 19.5 |
| 2 2 −2 | 2.7688 | 32.31 | 2 | 253.1 | 19.6 | 49.9 | 8.6 |
| 1 1 −4 | 2.7359 | 32.71 | 2 | 288.5 | 24.8 | 75.0 | 19.0 |
| 3 −1 3 | 2.7308 | 32.77 | 2 | 182.6 | 9.9 | 52.2 | 9.2 |
| 3 2 1 | 2.7306 | 32.77 | 2 | 78.5 | 1.8 | 64.5 | 14.0 |
| 2 −3 1 | 2.7252 | 32.84 | 2 | 275.3 | 22.4 | 86.6 | 25.2 |
| 2 3 0 | 2.7112 | 33.01 | 2 | 235.0 | 16.1 | 61.9 | 12.8 |
| 3 −2 1 | 2.7109 | 33.02 | 2 | 255.3 | 19.0 | 84.4 | 23.7 |
| −2 3 1 | 2.7025 | 33.12 | 2 | 208.9 | 12.7 | 83.3 | 22.9 |
| −1 2 4 | 2.6918 | 33.26 | 2 | 214.7 | 13.2 | 63.3 | 13.1 |
| 3 1 4 | 2.5630 | 34.98 | 2 | 254.9 | 16.7 | 29.7 | 2.6 |
| 0 4 0 | 2.5236 | 35.55 | 2 | 104.7 | 2.7 | 61.0 | 10.8 |
| 0 2 5 | 2.4956 | 35.96 | 2 | 289.0 | 20.2 | 32.0 | 2.9 |
| 2 0 −4 | 2.4764 | 36.25 | 2 | 163.1 | 6.3 | 65.5 | 12.0 |
| 1 4 1 | 2.4659 | 36.41 | 2 | 222.4 | 11.7 | 58.6 | 9.5 |
| 1 4 2 | 2.4253 | 37.04 | 2 | 153.7 | 5.4 | 85.5 | 19.7 |
| 0 4 −1 | 2.4217 | 37.09 | 2 | 217.0 | 10.7 | 15.5 | 0.6 |
| 4 0 2 | 2.4005 | 37.43 | 2 | 306.7 | 20.9 | 40.1 | 4.2 |
| 2 −3 3 | 2.3737 | 37.87 | 2 | 243.1 | 12.8 | 30.2 | 2.4 |
| 1 3 −3 | 2.3575 | 38.14 | 2 | 227.2 | 11.0 | 24.5 | 1.5 |
| −1 4 2 | 2.3562 | 38.16 | 2 | 203.4 | 8.8 | 62.6 | 10.0 |
| 3 3 1 | 2.3395 | 38.45 | 2 | 295.9 | 18.3 | 32.6 | 2.7 |
| 3 3 2 | 2.3364 | 38.50 | 2 | 146.0 | 4.4 | 67.6 | 11.5 |
| 0 4 3 | 2.3300 | 38.61 | 2 | 220.3 | 10.1 | 57.0 | 8.1 |
| 4 0 3 | 2.3083 | 38.99 | 2 | 237.0 | 11.4 | 38.9 | 3.7 |
| 1 0 6 | 2.2758 | 39.57 | 2 | 233.3 | 10.7 | 21.5 | 1.1 |
| 1 3 5 | 2.2650 | 39.77 | 2 | 238.4 | 11.0 | 31.7 | 2.4 |
| 0 4 −2 | 2.2629 | 39.80 | 2 | 273.8 | 14.5 | 57.7 | 7.9 |
| 0 2 −5 | 2.2371 | 40.28 | 2 | 256.6 | 12.4 | 54.9 | 7.0 |
| 3 1 −3 | 2.2347 | 40.33 | 2 | 232.0 | 10.1 | 43.4 | 4.3 |
| 1 −1 6 | 2.1608 | 41.77 | 2 | 258.3 | 11.6 | 20.3 | 0.9 |
| 0 4 4 | 2.1526 | 41.94 | 2 | 247.5 | 10.6 | 34.5 | 2.6 |
| 4 −2 2 | 2.1481 | 42.03 | 2 | 243.8 | 10.2 | 37.3 | 3.0 |
| 4 2 0 | 2.1211 | 42.59 | 2 | 259.2 | 11.2 | 39.1 | 3.2 |
| −4 1 2 | 2.0688 | 43.72 | 2 | 149.7 | 3.5 | 82.6 | 13.7 |
| 3 0 6 | 2.0392 | 44.39 | 2 | 347.5 | 18.3 | 77.7 | 11.8 |
| −2 4 3 | 2.0157 | 44.93 | 2 | 192.5 | 5.5 | 84.4 | 13.6 |
| −3 3 3 | 2.0028 | 45.24 | 2 | 345.9 | 17.4 | 53.3 | 5.4 |
| 1 −3 5 | 1.9965 | 45.39 | 2 | 264.6 | 10.1 | 80.0 | 12.0 |
| 3 4 1 | 1.9964 | 45.39 | 2 | 151.2 | 3.3 | 85.1 | 13.6 |
| 2 −4 3 | 1.9957 | 45.41 | 2 | 214.8 | 6.6 | 77.1 | 11.1 |
| 2 4 −2 | 1.9686 | 46.07 | 2 | 178.9 | 4.5 | 74.3 | 10.1 |
| 0 3 −5 | 1.9660 | 46.13 | 2 | 308.3 | 13.2 | 42.9 | 3.4 |
| 3 −4 2 | 1.9279 | 47.10 | 2 | 191.1 | 4.8 | 82.9 | 12.1 |
| 1 −4 4 | 1.9110 | 47.54 | 2 | 187.3 | 4.6 | 101.2 | 17.8 |
| 0 0 7 | 1.9027 | 47.76 | 2 | 299.6 | 11.5 | 73.7 | 9.3 |
| 3 4 4 | 1.8888 | 48.14 | 2 | 293.8 | 10.9 | 45.6 | 3.5 |
| 2 −4 4 | 1.8525 | 49.14 | 2 | 224.2 | 6.1 | 89.1 | 13.0 |
| −5 1 1 | 1.8007 | 50.65 | 2 | 375.1 | 15.8 | 120.8 | 22.7 |
| 5 −2 2 | 1.7977 | 50.75 | 2 | 127.1 | 1.8 | 102.2 | 16.2 |
| 4 3 5 | 1.7829 | 51.19 | 2 | 284.1 | 8.9 | 94.0 | 13.5 |
| 4 2 −3 | 1.7489 | 52.26 | 2 | 240.4 | 6.1 | 86.3 | 11.0 |
| −1 4 6 | 1.7071 | 53.65 | 2 | 258.9 | 6.6 | 85.0 | 10.2 |
| 2 1 8 | 1.7038 | 53.76 | 2 | 274.4 | 7.4 | 93.3 | 12.3 |
| 5 2 −1 | 1.6876 | 54.32 | 2 | 172.0 | 2.8 | 93.2 | 12.1 |
| −1 3 7 | 1.6722 | 54.86 | 2 | 327.3 | 10.0 | 107.1 | 15.7 |
| −1 6 3 | 1.6065 | 57.31 | 2 | 242.5 | 5.0 | 108.5 | 15.0 |
| 6 1 3 | 1.5864 | 58.10 | 2 | 281.3 | 6.5 | 96.2 | 11.6 |
| 2 6 3 | 1.5845 | 58.18 | 2 | 227.8 | 4.3 | 95.9 | 11.5 |

### Limits

As a test, six supercells were drawn from the harmonic phonons' own distribution of displacements, with zero-point motion. This is the rms force that the harmonic constants miss in them, as a share of the whole, at the first of 100, 300 and 600 K where it passes 40%. A large share need not shift an element's mean frequency much.

| T (K) | All atoms of ordering F2-1 | Cl | K | Zn | Cs | Au | Tl |
| --- | --- | --- | --- | --- | --- | --- | --- |
| 300 | 41% | 42% | 59% | 37% | 49% | 34% | 54% |

| T (K) | All atoms of ordering F2-2 | Cl | K | Zn | Cs | Au | Tl |
| --- | --- | --- | --- | --- | --- | --- | --- |
| 300 | 37% | 38% | 45% | 36% | 50% | 27% | 44% |
| 600 | 58% | 57% | 60% | 47% | 64% | 68% | 68% |

Texture, absorption, anomalous scattering and diffuse scattering are left out. Each ordering is periodic, so lines that come only from its order would be weaker, broader or absent in a disordered sample. With the force constants interpolated between the supercell's own wave vectors, ordering F2-1 has imaginary modes down to 0.12i THz, which are left out of any sum that meets them. At q = (−1/11, −3/11, −1/11) in the conventional cell's reciprocal axes, interpolation gives 0.12i THz, and a supercell that holds that wave vector gives 0.25 THz. So that mode is an artefact of the interpolation. In ordering F2-1 41% of the rms force at 300 K isn't harmonic, so its values at that temperature and above are rough. In ordering F2-2 58% of the rms force at 600 K isn't harmonic, so its values at that temperature and above are rough. For Cs in ordering F2-2 50% of the rms force isn't harmonic at 300 K, so that element's motion is rough from there. No separate long-range electric term is added to the phonons, so the splitting of longitudinal from transverse optical modes is missing at Γ and rough near it.

The expansion behind the warm cell proved to hang on the size of the strains used to find it, so that cell and its lines' angles are rough.

## Local structure and the atoms' vibrations of polymorph F2

The phonons here are calculated in the learned interatomic potential that was used for the structure search.

Total scattering and X-ray absorption fine structure see distances between atoms, blurred by vibration. Neighbours tend to move together, so the blur is less than their separate motions would give. For two atoms joined by the unit vector d, the mean square relative displacement is σ² = d·U₁·d + d·U₂·d − 2⟨(d·u₁)(d·u₂)⟩, where U is an atom's own mean square displacement and the last term is summed over all the phonons with their phases.

Polymorph F2 is an ensemble of orderings. This covers ordering F2-1 (P1, 42 atoms) and ordering F2-2 (P1, 42 atoms), which stand for 94% and 6% of its weight at 300 K, each for itself and for any uncalculated orderings that are assigned to it.

### Ordering F2-1

The phonons are the learned potential's, from a supercell of 210 atoms and a mesh of 8×8×6 wave vectors. Distances are those of its static structure, with no thermal expansion.

#### Near contacts

Each row is a set of contacts that symmetry makes equal, in the first shell of its two elements. Two elements are listed if their shortest distance is within 1.25 times the larger of their nearest-neighbour distances. A shell ends at the widest gap in their distances that begins within 1.35 times the shortest. σ² is in Å². The last column is the share of the two atoms' separate motion at 300 K that their moving together removes.

| Pair | Length (Å) | In the primitive cell | σ² at 20 K | σ² at 100 K | σ² at 200 K | σ² at 300 K | σ² at 450 K | σ² at 600 K | Correlation |
| --- | --- | --- | --- | --- | --- | --- | --- | --- | --- |
| K–Cl | 3.101 | 1 | 0.0067 | 0.0097 | 0.0163 | 0.0236 | 0.0349 | 0.0462 | 75% |
| K–Cl | 3.159 | 1 | 0.0071 | 0.0108 | 0.0187 | 0.0271 | 0.0401 | 0.0532 | 60% |
| K–Cl | 3.207 | 1 | 0.0085 | 0.0147 | 0.0263 | 0.0385 | 0.0572 | 0.0760 | 69% |
| K–Cl | 3.243 | 1 | 0.0073 | 0.0133 | 0.0236 | 0.0346 | 0.0513 | 0.0681 | 56% |
| K–Cl | 3.246 | 1 | 0.0092 | 0.0164 | 0.0298 | 0.0438 | 0.0650 | 0.0864 | 55% |
| K–Cl | 3.264 | 1 | 0.0089 | 0.0174 | 0.0318 | 0.0468 | 0.0696 | 0.0925 | 56% |
| K–Cl | 3.332 | 1 | 0.0093 | 0.0174 | 0.0318 | 0.0468 | 0.0696 | 0.0925 | 45% |
| K–Cl | 3.977 | 1 | 0.0229 | 0.0803 | 0.1576 | 0.2354 | 0.3526 | 0.4698 | −19% |
| K–Cl | 4.041 | 1 | 0.0208 | 0.0681 | 0.1330 | 0.1987 | 0.2974 | 0.3963 | −9% |
| Zn–Cl | 2.188 | 1 | 0.0021 | 0.0022 | 0.0026 | 0.0032 | 0.0044 | 0.0056 | 95% |
| Zn–Cl | 2.203 | 1 | 0.0022 | 0.0023 | 0.0027 | 0.0034 | 0.0046 | 0.0059 | 96% |
| Zn–Cl | 2.209 | 1 | 0.0022 | 0.0023 | 0.0028 | 0.0035 | 0.0048 | 0.0062 | 95% |
| Zn–Cl | 2.219 | 1 | 0.0023 | 0.0024 | 0.0028 | 0.0036 | 0.0050 | 0.0064 | 96% |
| Zn–Cl | 2.220 | 1 | 0.0023 | 0.0024 | 0.0029 | 0.0037 | 0.0050 | 0.0065 | 95% |
| Zn–Cl | 2.221 | 1 | 0.0023 | 0.0024 | 0.0029 | 0.0036 | 0.0050 | 0.0065 | 95% |
| Zn–Cl | 2.228 | 1 | 0.0023 | 0.0024 | 0.0030 | 0.0038 | 0.0052 | 0.0067 | 96% |
| Zn–Cl | 2.239 | 1 | 0.0024 | 0.0025 | 0.0031 | 0.0040 | 0.0055 | 0.0072 | 94% |
| Zn–Cl | 2.244 | 1 | 0.0024 | 0.0025 | 0.0032 | 0.0041 | 0.0057 | 0.0074 | 94% |
| Zn–Cl | 2.250 | 1 | 0.0025 | 0.0026 | 0.0033 | 0.0042 | 0.0059 | 0.0076 | 94% |
| Zn–Cl | 2.279 | 1 | 0.0027 | 0.0029 | 0.0038 | 0.0050 | 0.0070 | 0.0091 | 92% |
| Zn–Cl | 2.279 | 1 | 0.0026 | 0.0028 | 0.0036 | 0.0047 | 0.0066 | 0.0086 | 93% |
| Zn–Cl | 2.302 | 1 | 0.0027 | 0.0029 | 0.0039 | 0.0051 | 0.0072 | 0.0094 | 92% |
| Zn–Cl | 2.310 | 1 | 0.0029 | 0.0031 | 0.0042 | 0.0056 | 0.0079 | 0.0103 | 93% |
| Zn–Cl | 2.312 | 1 | 0.0029 | 0.0032 | 0.0043 | 0.0058 | 0.0082 | 0.0107 | 90% |
| Zn–Cl | 2.315 | 1 | 0.0029 | 0.0032 | 0.0043 | 0.0058 | 0.0082 | 0.0107 | 92% |
| Zn–Cl | 2.316 | 1 | 0.0029 | 0.0032 | 0.0044 | 0.0059 | 0.0084 | 0.0110 | 94% |
| Zn–Cl | 2.328 | 1 | 0.0029 | 0.0032 | 0.0043 | 0.0058 | 0.0083 | 0.0108 | 92% |
| Zn–Cl | 2.336 | 1 | 0.0030 | 0.0034 | 0.0048 | 0.0065 | 0.0093 | 0.0121 | 90% |
| Zn–Cl | 2.345 | 1 | 0.0031 | 0.0035 | 0.0049 | 0.0067 | 0.0096 | 0.0125 | 90% |
| Zn–Cl | 2.346 | 1 | 0.0031 | 0.0035 | 0.0049 | 0.0067 | 0.0096 | 0.0126 | 91% |
| Zn–Cl | 2.349 | 1 | 0.0031 | 0.0035 | 0.0048 | 0.0066 | 0.0094 | 0.0123 | 91% |
| Zn–Cl | 2.350 | 1 | 0.0032 | 0.0036 | 0.0052 | 0.0071 | 0.0101 | 0.0132 | 89% |
| Zn–Cl | 2.377 | 1 | 0.0034 | 0.0039 | 0.0056 | 0.0078 | 0.0112 | 0.0147 | 90% |
| Cs–Cl | 3.319 | 1 | 0.0047 | 0.0074 | 0.0128 | 0.0185 | 0.0274 | 0.0364 | 78% |
| Cs–Cl | 3.327 | 1 | 0.0047 | 0.0071 | 0.0123 | 0.0178 | 0.0263 | 0.0349 | 80% |
| Cs–Cl | 3.346 | 1 | 0.0048 | 0.0077 | 0.0135 | 0.0197 | 0.0291 | 0.0386 | 72% |
| Cs–Cl | 3.356 | 1 | 0.0049 | 0.0084 | 0.0150 | 0.0219 | 0.0324 | 0.0430 | 79% |
| Cs–Cl | 3.362 | 1 | 0.0050 | 0.0084 | 0.0148 | 0.0216 | 0.0320 | 0.0425 | 79% |
| Cs–Cl | 3.365 | 1 | 0.0051 | 0.0086 | 0.0153 | 0.0224 | 0.0332 | 0.0441 | 78% |
| Cs–Cl | 3.371 | 1 | 0.0050 | 0.0084 | 0.0148 | 0.0216 | 0.0320 | 0.0425 | 83% |
| Cs–Cl | 3.383 | 1 | 0.0052 | 0.0084 | 0.0148 | 0.0216 | 0.0320 | 0.0425 | 76% |
| Cs–Cl | 3.388 | 1 | 0.0054 | 0.0088 | 0.0155 | 0.0227 | 0.0336 | 0.0446 | 78% |
| Cs–Cl | 3.392 | 1 | 0.0055 | 0.0093 | 0.0166 | 0.0243 | 0.0360 | 0.0478 | 82% |
| Cs–Cl | 3.406 | 1 | 0.0053 | 0.0093 | 0.0166 | 0.0243 | 0.0361 | 0.0479 | 69% |
| Cs–Cl | 3.407 | 1 | 0.0052 | 0.0084 | 0.0149 | 0.0217 | 0.0322 | 0.0427 | 75% |
| Cs–Cl | 3.407 | 1 | 0.0054 | 0.0094 | 0.0167 | 0.0245 | 0.0363 | 0.0482 | 83% |
| Cs–Cl | 3.425 | 1 | 0.0062 | 0.0110 | 0.0199 | 0.0293 | 0.0436 | 0.0579 | 73% |
| Cs–Cl | 3.436 | 1 | 0.0058 | 0.0101 | 0.0182 | 0.0266 | 0.0396 | 0.0525 | 73% |
| Cs–Cl | 3.438 | 1 | 0.0060 | 0.0107 | 0.0194 | 0.0285 | 0.0424 | 0.0563 | 72% |
| Cs–Cl | 3.445 | 1 | 0.0059 | 0.0103 | 0.0186 | 0.0273 | 0.0406 | 0.0539 | 72% |
| Cs–Cl | 3.459 | 1 | 0.0060 | 0.0108 | 0.0195 | 0.0286 | 0.0425 | 0.0565 | 72% |
| Cs–Cl | 3.462 | 1 | 0.0055 | 0.0098 | 0.0176 | 0.0258 | 0.0383 | 0.0508 | 63% |
| Cs–Cl | 3.464 | 1 | 0.0051 | 0.0099 | 0.0180 | 0.0264 | 0.0393 | 0.0522 | 57% |
| Cs–Cl | 3.481 | 1 | 0.0051 | 0.0098 | 0.0178 | 0.0261 | 0.0388 | 0.0515 | 61% |
| Cs–Cl | 3.482 | 1 | 0.0069 | 0.0139 | 0.0257 | 0.0380 | 0.0565 | 0.0752 | 77% |
| Cs–Cl | 3.490 | 1 | 0.0061 | 0.0119 | 0.0218 | 0.0322 | 0.0478 | 0.0636 | 60% |
| Cs–Cl | 3.505 | 1 | 0.0068 | 0.0130 | 0.0239 | 0.0353 | 0.0526 | 0.0699 | 64% |
| Cs–Cl | 3.513 | 1 | 0.0063 | 0.0139 | 0.0259 | 0.0382 | 0.0570 | 0.0757 | 58% |
| Cs–Cl | 3.546 | 1 | 0.0073 | 0.0153 | 0.0286 | 0.0423 | 0.0630 | 0.0838 | 65% |
| Cs–Cl | 3.560 | 1 | 0.0065 | 0.0155 | 0.0292 | 0.0432 | 0.0644 | 0.0857 | 49% |
| Cs–Cl | 3.565 | 1 | 0.0069 | 0.0154 | 0.0288 | 0.0425 | 0.0634 | 0.0844 | 63% |
| Cs–Cl | 3.566 | 1 | 0.0060 | 0.0126 | 0.0233 | 0.0344 | 0.0512 | 0.0681 | 52% |
| Cs–Cl | 3.577 | 1 | 0.0066 | 0.0154 | 0.0289 | 0.0428 | 0.0638 | 0.0849 | 48% |
| Cs–Cl | 3.585 | 1 | 0.0075 | 0.0156 | 0.0292 | 0.0432 | 0.0644 | 0.0857 | 57% |
| Cs–Cl | 3.586 | 1 | 0.0067 | 0.0144 | 0.0268 | 0.0397 | 0.0591 | 0.0786 | 62% |
| Cs–Cl | 3.589 | 1 | 0.0073 | 0.0160 | 0.0299 | 0.0443 | 0.0660 | 0.0878 | 57% |
| Cs–Cl | 3.591 | 1 | 0.0073 | 0.0175 | 0.0330 | 0.0490 | 0.0731 | 0.0972 | 52% |
| Cs–Cl | 3.605 | 1 | 0.0085 | 0.0202 | 0.0383 | 0.0568 | 0.0848 | 0.1129 | 64% |
| Cs–Cl | 3.629 | 1 | 0.0078 | 0.0228 | 0.0438 | 0.0651 | 0.0972 | 0.1294 | 28% |
| Cs–Cl | 3.634 | 1 | 0.0076 | 0.0199 | 0.0379 | 0.0563 | 0.0840 | 0.1118 | 33% |
| Cs–Cl | 3.635 | 1 | 0.0084 | 0.0199 | 0.0376 | 0.0559 | 0.0834 | 0.1110 | 43% |
| Cs–Cl | 3.652 | 1 | 0.0077 | 0.0175 | 0.0329 | 0.0487 | 0.0726 | 0.0967 | 45% |
| Cs–Cl | 3.662 | 1 | 0.0086 | 0.0206 | 0.0392 | 0.0582 | 0.0868 | 0.1156 | 38% |
| Cs–Cl | 3.688 | 1 | 0.0076 | 0.0216 | 0.0414 | 0.0615 | 0.0919 | 0.1223 | 29% |
| Cs–Cl | 3.716 | 1 | 0.0080 | 0.0216 | 0.0413 | 0.0614 | 0.0917 | 0.1221 | 44% |
| Cs–Cl | 3.722 | 1 | 0.0083 | 0.0250 | 0.0481 | 0.0715 | 0.1069 | 0.1424 | 40% |
| Cs–Cl | 3.729 | 1 | 0.0121 | 0.0378 | 0.0736 | 0.1098 | 0.1644 | 0.2190 | 30% |
| Cs–Cl | 3.769 | 1 | 0.0087 | 0.0239 | 0.0459 | 0.0683 | 0.1020 | 0.1358 | 31% |
| Cs–Cl | 3.887 | 1 | 0.0125 | 0.0404 | 0.0789 | 0.1177 | 0.1762 | 0.2348 | 6% |
| Cs–Cl | 3.957 | 1 | 0.0125 | 0.0443 | 0.0868 | 0.1296 | 0.1940 | 0.2585 | 4% |
| Cs–Cl | 3.985 | 1 | 0.0161 | 0.0559 | 0.1097 | 0.1639 | 0.2455 | 0.3271 | −13% |
| Cs–Cl | 4.034 | 1 | 0.0115 | 0.0407 | 0.0796 | 0.1188 | 0.1778 | 0.2368 | 1% |
| Cs–Cl | 4.109 | 1 | 0.0128 | 0.0404 | 0.0788 | 0.1176 | 0.1760 | 0.2344 | 7% |
| Cs–Cl | 4.149 | 1 | 0.0248 | 0.0970 | 0.1919 | 0.2872 | 0.4305 | 0.5738 | −27% |
| Au–Cl | 2.261 | 1 | 0.0016 | 0.0017 | 0.0019 | 0.0024 | 0.0033 | 0.0042 | 98% |
| Au–Cl | 2.273 | 1 | 0.0017 | 0.0017 | 0.0021 | 0.0026 | 0.0035 | 0.0045 | 97% |
| Au–Cl | 2.278 | 1 | 0.0017 | 0.0017 | 0.0021 | 0.0026 | 0.0036 | 0.0046 | 99% |
| Au–Cl | 2.278 | 1 | 0.0017 | 0.0017 | 0.0021 | 0.0026 | 0.0036 | 0.0047 | 98% |
| Au–Cl | 2.280 | 1 | 0.0017 | 0.0017 | 0.0021 | 0.0026 | 0.0036 | 0.0046 | 99% |
| Au–Cl | 2.290 | 1 | 0.0018 | 0.0018 | 0.0022 | 0.0028 | 0.0038 | 0.0050 | 98% |
| Au–Cl | 2.296 | 1 | 0.0018 | 0.0019 | 0.0023 | 0.0029 | 0.0040 | 0.0052 | 97% |
| Au–Cl | 2.321 | 1 | 0.0019 | 0.0020 | 0.0025 | 0.0033 | 0.0046 | 0.0059 | 97% |
| Tl–Cl | 3.040 | 1 | 0.0045 | 0.0076 | 0.0133 | 0.0194 | 0.0287 | 0.0381 | 78% |
| Tl–Cl | 3.089 | 1 | 0.0049 | 0.0084 | 0.0149 | 0.0218 | 0.0324 | 0.0430 | 83% |
| Tl–Cl | 3.165 | 1 | 0.0055 | 0.0103 | 0.0188 | 0.0277 | 0.0412 | 0.0548 | 72% |
| Tl–Cl | 3.170 | 1 | 0.0063 | 0.0130 | 0.0241 | 0.0357 | 0.0531 | 0.0706 | 65% |
| Tl–Cl | 3.378 | 1 | 0.0077 | 0.0194 | 0.0369 | 0.0548 | 0.0818 | 0.1090 | 58% |
| Tl–Cl | 3.570 | 1 | 0.0168 | 0.0660 | 0.1303 | 0.1949 | 0.2920 | 0.3892 | −5% |
| Cs–Zn | 3.887 | 1 | 0.0047 | 0.0110 | 0.0208 | 0.0309 | 0.0460 | 0.0613 | 56% |
| Cs–Zn | 4.044 | 1 | 0.0046 | 0.0105 | 0.0198 | 0.0293 | 0.0437 | 0.0582 | 73% |
| Cs–Zn | 4.134 | 1 | 0.0050 | 0.0119 | 0.0225 | 0.0334 | 0.0499 | 0.0664 | 55% |
| Cs–Zn | 4.236 | 1 | 0.0054 | 0.0132 | 0.0251 | 0.0373 | 0.0557 | 0.0742 | 56% |
| Cs–Zn | 4.253 | 1 | 0.0047 | 0.0106 | 0.0199 | 0.0294 | 0.0439 | 0.0584 | 60% |
| Cs–Zn | 4.270 | 1 | 0.0080 | 0.0271 | 0.0529 | 0.0790 | 0.1182 | 0.1575 | 28% |
| Cs–Zn | 4.352 | 1 | 0.0054 | 0.0140 | 0.0266 | 0.0396 | 0.0591 | 0.0787 | 49% |
| Cs–Zn | 4.359 | 1 | 0.0070 | 0.0215 | 0.0416 | 0.0621 | 0.0929 | 0.1237 | 45% |
| Cs–Zn | 4.375 | 1 | 0.0057 | 0.0154 | 0.0296 | 0.0440 | 0.0657 | 0.0875 | 59% |
| Cs–Au | 3.746 | 1 | 0.0042 | 0.0117 | 0.0226 | 0.0337 | 0.0504 | 0.0672 | 60% |
| Cs–Au | 3.811 | 1 | 0.0043 | 0.0124 | 0.0241 | 0.0360 | 0.0539 | 0.0718 | 57% |
| Cs–Au | 3.949 | 1 | 0.0048 | 0.0144 | 0.0281 | 0.0419 | 0.0627 | 0.0836 | 61% |
| Cs–Au | 4.071 | 1 | 0.0050 | 0.0155 | 0.0302 | 0.0451 | 0.0674 | 0.0899 | 54% |
| Cs–Au | 4.174 | 1 | 0.0101 | 0.0401 | 0.0795 | 0.1190 | 0.1784 | 0.2378 | 10% |
| Cs–Au | 4.175 | 1 | 0.0078 | 0.0296 | 0.0585 | 0.0876 | 0.1312 | 0.1749 | 21% |
| Cs–Au | 4.251 | 1 | 0.0075 | 0.0278 | 0.0549 | 0.0822 | 0.1231 | 0.1641 | 39% |
| Cs–Au | 4.255 | 1 | 0.0052 | 0.0166 | 0.0325 | 0.0485 | 0.0726 | 0.0968 | 42% |
| Cs–Au | 4.262 | 1 | 0.0085 | 0.0328 | 0.0648 | 0.0971 | 0.1454 | 0.1939 | 10% |
| Cs–Au | 4.294 | 1 | 0.0065 | 0.0229 | 0.0451 | 0.0674 | 0.1010 | 0.1346 | 42% |
| Cs–Au | 4.394 | 1 | 0.0085 | 0.0322 | 0.0636 | 0.0952 | 0.1427 | 0.1902 | 27% |
| Cs–Au | 4.571 | 1 | 0.0058 | 0.0195 | 0.0383 | 0.0572 | 0.0856 | 0.1141 | 46% |
| Tl–Au | 3.342 | 1 | 0.0044 | 0.0143 | 0.0280 | 0.0418 | 0.0626 | 0.0834 | 53% |
| Tl–Au | 4.070 | 1 | 0.0051 | 0.0181 | 0.0356 | 0.0532 | 0.0796 | 0.1061 | 50% |

Where a shell is narrow, a measurement sees its thermal σ² and the static variance of its lengths added together. By kind, and split at any gap of over 0.2 Å, these are:

| Pair | Contacts in the primitive cell | Mean length (Å) | Static variance (Å²) | Thermal σ² at 20 K (Å²) | At 300 K | Range of lengths (Å) | Range of σ² at 300 K |
| --- | --- | --- | --- | --- | --- | --- | --- |
| K–Cl from 3.10 Å | 7 | 3.222 | 0.0048 | 0.0081 | 0.0373 | 3.101 to 3.332 | 0.0236 to 0.0468 |
| K–Cl from 3.98 Å | 2 | 4.009 | 0.0010 | 0.0219 | 0.2171 | 3.977 to 4.041 | 0.1987 to 0.2354 |
| Zn–Cl | 24 | 2.282 | 0.0031 | 0.0027 | 0.0051 | 2.188 to 2.377 | 0.0032 to 0.0078 |
| Cs–Cl | 51 | 3.572 | 0.0407 | 0.0075 | 0.0524 | 3.319 to 4.149 | 0.0178 to 0.2872 |
| Au–Cl | 8 | 2.285 | 0.0003 | 0.0017 | 0.0027 | 2.261 to 2.321 | 0.0024 to 0.0033 |
| Tl–Cl from 3.04 Å | 4 | 3.116 | 0.0030 | 0.0053 | 0.0261 | 3.040 to 3.170 | 0.0194 to 0.0357 |
| Tl–Cl from 3.38 Å | 2 | 3.474 | 0.0092 | 0.0122 | 0.1249 | 3.378 to 3.570 | 0.0548 to 0.1949 |
| Cs–Zn | 9 | 4.212 | 0.0237 | 0.0056 | 0.0428 | 3.887 to 4.375 | 0.0293 to 0.0790 |
| Cs–Au | 12 | 4.163 | 0.0513 | 0.0065 | 0.0676 | 3.746 to 4.571 | 0.0337 to 0.1190 |
| Tl–Au from 3.34 Å | 1 | 3.342 | 0.0000 | 0.0044 | 0.0418 | 3.342 to 3.342 | 0.0418 to 0.0418 |
| Tl–Au from 4.07 Å | 1 | 4.070 | 0.0000 | 0.0051 | 0.0532 | 4.070 to 4.070 | 0.0532 to 0.0532 |

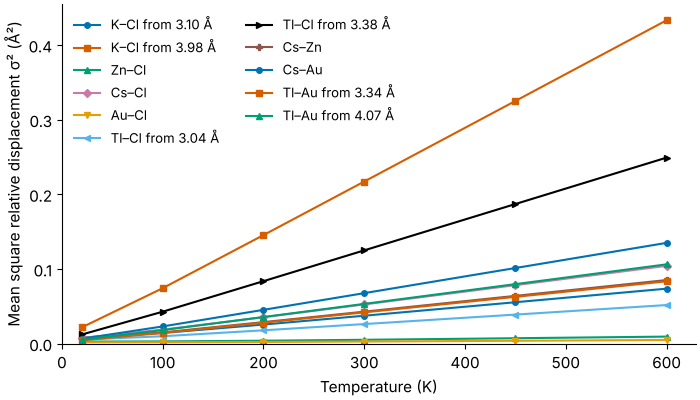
The mean σ² of each kind of near contact in ordering F2-1. A stiff bond has a small value that rises slowly.

#### Pair distribution

Every pair within 13.5 Å adds a Gaussian of variance σ² at its distance. With ρᵢⱼ(r) the pairs of two elements per Å and per atom, each counted from both of its atoms, ρ the atoms per Å³ and w an element's weight, G(r) = Σ wᵢ·wⱼ·ρᵢⱼ(r)/(⟨w⟩²·r) − 4πr·ρ. Here ρ = 1/30.103. For X-rays w is taken as the atomic number, and for neutrons it is the natural element's scattering length in pymatgen's table. At 300 K, in 1/Å²:

| r (Å) | X-rays | neutrons |
| --- | --- | --- |
| 1.20 | −0.50 | −0.50 |
| 1.30 | −0.54 | −0.54 |
| 1.40 | −0.58 | −0.58 |
| 1.50 | −0.63 | −0.63 |
| 1.60 | −0.67 | −0.67 |
| 1.70 | −0.71 | −0.71 |
| 1.80 | −0.75 | −0.75 |
| 1.90 | −0.79 | −0.79 |
| 2.00 | −0.83 | −0.83 |
| 2.10 | −0.75 | −0.66 |
| 2.20 | 0.49 | 0.98 |
| 2.30 | 1.57 | 1.97 |
| 2.40 | −0.38 | −0.12 |
| 2.50 | −0.97 | −0.92 |
| 2.60 | −1.07 | −1.07 |
| 2.70 | −1.09 | −1.11 |
| 2.80 | −1.05 | −1.10 |
| 2.90 | −0.92 | −1.03 |
| 3.00 | −0.70 | −0.88 |
| 3.10 | −0.41 | −0.65 |
| 3.20 | −0.03 | −0.30 |
| 3.30 | 0.41 | 0.20 |
| 3.40 | 0.73 | 0.76 |
| 3.50 | 0.85 | 1.32 |
| 3.60 | 0.89 | 1.83 |
| 3.70 | 0.90 | 2.03 |
| 3.80 | 0.85 | 1.72 |
| 3.90 | 0.72 | 1.11 |
| 4.00 | 0.57 | 0.58 |
| 4.10 | 0.45 | 0.23 |
| 4.20 | 0.35 | 0.00 |
| 4.30 | 0.23 | −0.17 |
| 4.40 | 0.08 | −0.29 |
| 4.50 | −0.04 | −0.21 |
| 4.60 | −0.15 | −0.24 |
| 4.70 | −0.27 | −0.53 |
| 4.80 | −0.31 | −0.61 |
| 4.90 | −0.30 | −0.60 |
| 5.00 | −0.25 | −0.57 |
| 5.10 | −0.20 | −0.53 |
| 5.20 | −0.18 | −0.51 |
| 5.30 | −0.17 | −0.49 |
| 5.40 | −0.17 | −0.47 |
| 5.50 | −0.17 | −0.44 |
| 5.60 | −0.17 | −0.39 |
| 5.70 | −0.16 | −0.31 |
| 5.80 | −0.15 | −0.24 |
| 5.90 | −0.13 | −0.17 |
| 6.00 | −0.11 | −0.07 |
| 6.10 | −0.06 | 0.05 |
| 6.20 | −0.01 | 0.19 |
| 6.30 | 0.07 | 0.31 |
| 6.40 | 0.18 | 0.40 |
| 6.50 | 0.32 | 0.46 |
| 6.60 | 0.45 | 0.49 |
| 6.70 | 0.53 | 0.50 |
| 6.80 | 0.55 | 0.49 |
| 6.90 | 0.49 | 0.47 |
| 7.00 | 0.37 | 0.42 |
| 7.10 | 0.23 | 0.35 |
| 7.20 | 0.09 | 0.27 |
| 7.30 | −0.03 | 0.19 |
| 7.40 | −0.13 | 0.11 |
| 7.50 | −0.20 | 0.04 |
| 7.60 | −0.25 | −0.02 |
| 7.70 | −0.28 | −0.09 |
| 7.80 | −0.30 | −0.15 |
| 7.90 | −0.31 | −0.20 |
| 8.00 | −0.33 | −0.24 |

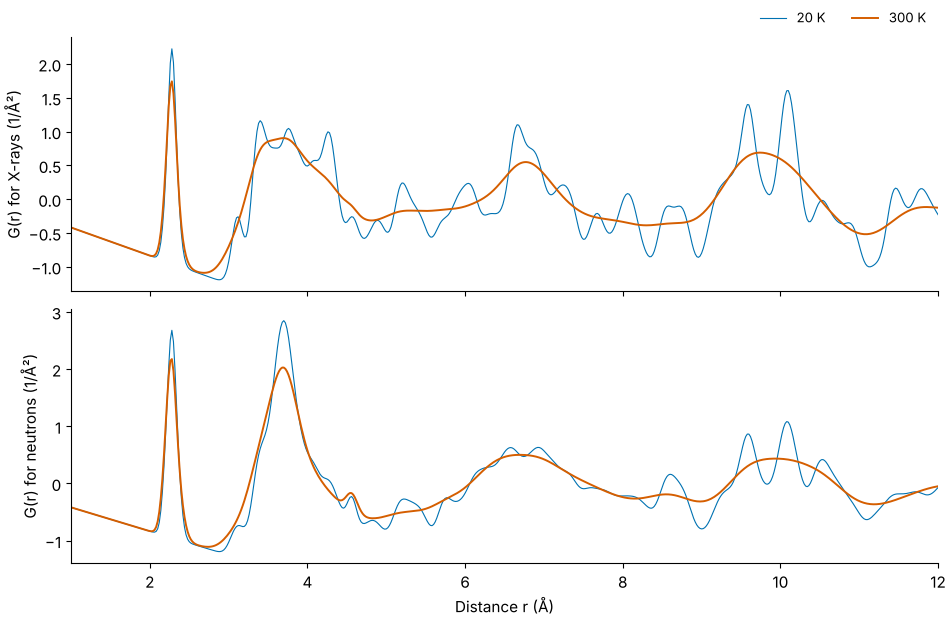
The reduced pair distribution function of ordering F2-1 at 20 and 300 K, weighted for X-rays and for neutrons. The peaks' widths come from harmonic vibration alone, with no instrument's blur.

#### Kinetic energies and isotopes

An atom's kinetic energy K is half of its share of every mode's energy, and its mean force constant is its mass times its mean square angular frequency. K exceeds the classical 3kT/2 by an amount that, when hot, goes as the force constant over the mass, so among one element's sites the stiffest draws the heavy isotopes most. Modes too soft to count elsewhere are given their classical energy here. For a nominal isotope one unit heavier than the element's mean mass m, whether or not it has one, ln β = (K/kT − 3/2)/(m + 1), to first order in the mass. For the first site below at 300 K that is (41.740/25.852 − 1.5)/(35.45 + 1) = 3.14×10⁻³. Between two phases at equilibrium the difference of their 1000 ln β is the vibrational part of the fractionation, per thousand. In the heaviest elements the nucleus's size matters more.

| Element | Atoms | Nearest neighbour (Å) | K at 20 K (meV) | K at 300 K | K at 600 K | Force constant (N/m) | 1000 ln β at 300 K | At 600 K |
| --- | --- | --- | --- | --- | --- | --- | --- | --- |
| Cl | 1 | 2.280 | 16.197 | 41.740 | 79.073 | 86 | 3.14 | 0.80 |
| Cl | 1 | 2.250 | 13.929 | 40.997 | 78.687 | 64 | 2.35 | 0.60 |
| Cl | 1 | 2.220 | 14.312 | 41.169 | 78.778 | 69 | 2.54 | 0.65 |
| Cl | 1 | 2.228 | 14.367 | 41.201 | 78.794 | 70 | 2.57 | 0.66 |
| Cl | 1 | 2.278 | 15.949 | 41.749 | 79.079 | 86 | 3.15 | 0.81 |
| Cl | 1 | 2.302 | 17.823 | 42.203 | 79.305 | 99 | 3.63 | 0.93 |
| Cl | 1 | 2.290 | 18.453 | 42.399 | 79.409 | 105 | 3.84 | 0.98 |
| Cl | 1 | 2.203 | 15.185 | 41.403 | 78.900 | 76 | 2.79 | 0.71 |
| Cl | 1 | 2.209 | 13.217 | 41.040 | 78.714 | 66 | 2.40 | 0.61 |
| Cl | 1 | 2.219 | 15.056 | 41.337 | 78.864 | 74 | 2.72 | 0.69 |
| Cl | 1 | 2.261 | 15.918 | 41.829 | 79.124 | 89 | 3.24 | 0.83 |
| Cl | 1 | 2.316 | 16.332 | 41.545 | 78.963 | 80 | 2.94 | 0.75 |
| Cl | 1 | 2.279 | 13.292 | 40.752 | 78.560 | 57 | 2.09 | 0.53 |
| Cl | 1 | 2.244 | 13.301 | 40.910 | 78.644 | 62 | 2.26 | 0.58 |
| Cl | 1 | 2.239 | 14.518 | 41.177 | 78.780 | 69 | 2.55 | 0.65 |
| Cl | 1 | 2.273 | 15.677 | 41.662 | 79.034 | 84 | 3.06 | 0.78 |
| Cl | 1 | 2.188 | 13.941 | 41.276 | 78.839 | 73 | 2.65 | 0.68 |
| Cl | 1 | 2.278 | 16.201 | 41.744 | 79.075 | 86 | 3.15 | 0.81 |
| Cl | 1 | 2.312 | 15.983 | 41.419 | 78.899 | 76 | 2.80 | 0.71 |
| Cl | 1 | 2.296 | 17.798 | 42.239 | 79.327 | 100 | 3.67 | 0.94 |
| Cl | 1 | 2.315 | 16.596 | 41.646 | 79.015 | 83 | 3.04 | 0.77 |
| Cl | 1 | 2.310 | 16.602 | 41.620 | 79.001 | 82 | 3.02 | 0.77 |
| Cl | 1 | 2.279 | 16.013 | 41.643 | 79.017 | 83 | 3.04 | 0.78 |
| Cl | 1 | 2.221 | 14.488 | 41.241 | 78.816 | 71 | 2.61 | 0.67 |
| K | 1 | 3.101 | 9.007 | 39.561 | 77.949 | 24 | 0.76 | 0.19 |
| Zn | 1 | 2.203 | 14.022 | 41.185 | 78.786 | 128 | 1.40 | 0.36 |
| Zn | 1 | 2.239 | 14.294 | 41.255 | 78.821 | 132 | 1.44 | 0.37 |
| Zn | 1 | 2.221 | 14.585 | 41.353 | 78.873 | 138 | 1.50 | 0.38 |
| Zn | 1 | 2.188 | 13.944 | 41.176 | 78.783 | 128 | 1.40 | 0.36 |
| Zn | 1 | 2.209 | 14.274 | 41.311 | 78.853 | 135 | 1.48 | 0.38 |
| Zn | 1 | 2.220 | 14.643 | 41.375 | 78.884 | 139 | 1.51 | 0.39 |
| Cs | 1 | 3.319 | 5.621 | 39.082 | 77.708 | 32 | 0.09 | 0.02 |
| Cs | 1 | 3.371 | 5.558 | 39.071 | 77.703 | 31 | 0.08 | 0.02 |
| Cs | 1 | 3.346 | 5.524 | 39.060 | 77.697 | 30 | 0.08 | 0.02 |
| Cs | 1 | 3.383 | 5.336 | 39.047 | 77.691 | 28 | 0.08 | 0.02 |
| Cs | 1 | 3.356 | 4.937 | 39.003 | 77.669 | 24 | 0.06 | 0.02 |
| Cs | 1 | 3.327 | 5.439 | 39.072 | 77.703 | 31 | 0.08 | 0.02 |
| Au | 1 | 2.278 | 6.932 | 39.669 | 78.013 | 144 | 0.17 | 0.04 |
| Au | 1 | 2.278 | 6.927 | 39.606 | 77.980 | 133 | 0.16 | 0.04 |
| Au | 1 | 2.261 | 6.866 | 39.661 | 78.010 | 143 | 0.17 | 0.04 |
| Au | 1 | 2.273 | 6.871 | 39.627 | 77.992 | 137 | 0.17 | 0.04 |
| Tl | 1 | 3.040 | 4.404 | 38.949 | 77.642 | 28 | 0.03 | 0.01 |

### Ordering F2-2

The phonons are the learned potential's, from a supercell of 210 atoms and a mesh of 8×8×6 wave vectors. Distances are those of its static structure, with no thermal expansion.

#### Near contacts

Each row is a set of contacts that symmetry makes equal, in the first shell of its two elements. Two elements are listed if their shortest distance is within 1.25 times the larger of their nearest-neighbour distances. A shell ends at the widest gap in their distances that begins within 1.35 times the shortest. σ² is in Å². The last column is the share of the two atoms' separate motion at 300 K that their moving together removes.

| Pair | Length (Å) | In the primitive cell | σ² at 20 K | σ² at 100 K | σ² at 200 K | σ² at 300 K | σ² at 450 K | σ² at 600 K | Correlation |
| --- | --- | --- | --- | --- | --- | --- | --- | --- | --- |
| K–Cl | 3.008 | 1 | 0.0054 | 0.0071 | 0.0113 | 0.0160 | 0.0235 | 0.0310 | 80% |
| K–Cl | 3.035 | 1 | 0.0058 | 0.0078 | 0.0128 | 0.0183 | 0.0269 | 0.0355 | 79% |
| K–Cl | 3.061 | 1 | 0.0062 | 0.0085 | 0.0140 | 0.0201 | 0.0296 | 0.0392 | 80% |
| K–Cl | 3.147 | 1 | 0.0074 | 0.0114 | 0.0197 | 0.0286 | 0.0424 | 0.0562 | 68% |
| K–Cl | 3.199 | 1 | 0.0078 | 0.0131 | 0.0231 | 0.0338 | 0.0501 | 0.0665 | 67% |
| K–Cl | 3.424 | 1 | 0.0144 | 0.0434 | 0.0839 | 0.1250 | 0.1869 | 0.2489 | 8% |
| Zn–Cl | 2.193 | 1 | 0.0021 | 0.0022 | 0.0026 | 0.0033 | 0.0044 | 0.0057 | 95% |
| Zn–Cl | 2.205 | 1 | 0.0022 | 0.0023 | 0.0027 | 0.0034 | 0.0047 | 0.0060 | 95% |
| Zn–Cl | 2.211 | 1 | 0.0022 | 0.0023 | 0.0028 | 0.0035 | 0.0048 | 0.0062 | 95% |
| Zn–Cl | 2.220 | 1 | 0.0023 | 0.0024 | 0.0029 | 0.0036 | 0.0050 | 0.0065 | 95% |
| Zn–Cl | 2.221 | 1 | 0.0023 | 0.0024 | 0.0029 | 0.0037 | 0.0050 | 0.0065 | 94% |
| Zn–Cl | 2.225 | 1 | 0.0023 | 0.0024 | 0.0029 | 0.0038 | 0.0052 | 0.0067 | 95% |
| Zn–Cl | 2.236 | 1 | 0.0024 | 0.0025 | 0.0030 | 0.0039 | 0.0054 | 0.0069 | 94% |
| Zn–Cl | 2.239 | 1 | 0.0024 | 0.0025 | 0.0031 | 0.0040 | 0.0056 | 0.0072 | 95% |
| Zn–Cl | 2.250 | 1 | 0.0025 | 0.0026 | 0.0032 | 0.0042 | 0.0058 | 0.0076 | 93% |
| Zn–Cl | 2.255 | 1 | 0.0025 | 0.0026 | 0.0033 | 0.0043 | 0.0060 | 0.0077 | 94% |
| Zn–Cl | 2.275 | 1 | 0.0026 | 0.0028 | 0.0036 | 0.0047 | 0.0066 | 0.0086 | 92% |
| Zn–Cl | 2.283 | 1 | 0.0026 | 0.0028 | 0.0037 | 0.0048 | 0.0068 | 0.0088 | 93% |
| Zn–Cl | 2.303 | 1 | 0.0028 | 0.0030 | 0.0039 | 0.0052 | 0.0073 | 0.0095 | 92% |
| Zn–Cl | 2.308 | 1 | 0.0028 | 0.0031 | 0.0041 | 0.0055 | 0.0078 | 0.0102 | 93% |
| Zn–Cl | 2.309 | 1 | 0.0028 | 0.0031 | 0.0042 | 0.0056 | 0.0079 | 0.0104 | 90% |
| Zn–Cl | 2.313 | 1 | 0.0029 | 0.0032 | 0.0043 | 0.0058 | 0.0082 | 0.0107 | 92% |
| Zn–Cl | 2.314 | 1 | 0.0029 | 0.0032 | 0.0044 | 0.0059 | 0.0084 | 0.0109 | 93% |
| Zn–Cl | 2.324 | 1 | 0.0029 | 0.0032 | 0.0043 | 0.0057 | 0.0081 | 0.0106 | 92% |
| Zn–Cl | 2.334 | 1 | 0.0030 | 0.0034 | 0.0047 | 0.0064 | 0.0091 | 0.0119 | 90% |
| Zn–Cl | 2.337 | 1 | 0.0030 | 0.0034 | 0.0047 | 0.0064 | 0.0091 | 0.0119 | 90% |
| Zn–Cl | 2.346 | 1 | 0.0031 | 0.0036 | 0.0050 | 0.0068 | 0.0097 | 0.0128 | 89% |
| Zn–Cl | 2.352 | 1 | 0.0031 | 0.0036 | 0.0051 | 0.0069 | 0.0099 | 0.0130 | 90% |
| Zn–Cl | 2.355 | 1 | 0.0031 | 0.0036 | 0.0050 | 0.0068 | 0.0098 | 0.0128 | 90% |
| Zn–Cl | 2.371 | 1 | 0.0033 | 0.0038 | 0.0054 | 0.0075 | 0.0107 | 0.0141 | 90% |
| Cs–Cl | 3.333 | 1 | 0.0047 | 0.0075 | 0.0131 | 0.0190 | 0.0282 | 0.0374 | 76% |
| Cs–Cl | 3.341 | 1 | 0.0048 | 0.0075 | 0.0131 | 0.0191 | 0.0282 | 0.0374 | 79% |
| Cs–Cl | 3.344 | 1 | 0.0048 | 0.0076 | 0.0133 | 0.0193 | 0.0286 | 0.0379 | 72% |
| Cs–Cl | 3.347 | 1 | 0.0048 | 0.0078 | 0.0135 | 0.0197 | 0.0292 | 0.0387 | 78% |
| Cs–Cl | 3.365 | 1 | 0.0051 | 0.0081 | 0.0142 | 0.0207 | 0.0307 | 0.0407 | 77% |
| Cs–Cl | 3.371 | 1 | 0.0050 | 0.0082 | 0.0144 | 0.0210 | 0.0312 | 0.0414 | 78% |
| Cs–Cl | 3.376 | 1 | 0.0052 | 0.0084 | 0.0147 | 0.0215 | 0.0319 | 0.0423 | 76% |
| Cs–Cl | 3.378 | 1 | 0.0051 | 0.0090 | 0.0161 | 0.0236 | 0.0351 | 0.0466 | 78% |
| Cs–Cl | 3.380 | 1 | 0.0054 | 0.0089 | 0.0158 | 0.0231 | 0.0343 | 0.0455 | 79% |
| Cs–Cl | 3.393 | 1 | 0.0053 | 0.0094 | 0.0168 | 0.0246 | 0.0365 | 0.0484 | 74% |
| Cs–Cl | 3.400 | 1 | 0.0056 | 0.0094 | 0.0167 | 0.0245 | 0.0363 | 0.0483 | 75% |
| Cs–Cl | 3.402 | 1 | 0.0052 | 0.0088 | 0.0156 | 0.0228 | 0.0339 | 0.0450 | 78% |
| Cs–Cl | 3.419 | 1 | 0.0053 | 0.0092 | 0.0163 | 0.0239 | 0.0355 | 0.0471 | 66% |
| Cs–Cl | 3.422 | 1 | 0.0060 | 0.0105 | 0.0190 | 0.0278 | 0.0414 | 0.0550 | 74% |
| Cs–Cl | 3.430 | 1 | 0.0053 | 0.0090 | 0.0160 | 0.0233 | 0.0346 | 0.0460 | 71% |
| Cs–Cl | 3.430 | 1 | 0.0057 | 0.0098 | 0.0175 | 0.0257 | 0.0381 | 0.0506 | 72% |
| Cs–Cl | 3.433 | 1 | 0.0057 | 0.0099 | 0.0178 | 0.0261 | 0.0388 | 0.0516 | 72% |
| Cs–Cl | 3.435 | 1 | 0.0053 | 0.0088 | 0.0157 | 0.0229 | 0.0340 | 0.0452 | 65% |
| Cs–Cl | 3.446 | 1 | 0.0059 | 0.0102 | 0.0184 | 0.0270 | 0.0401 | 0.0533 | 71% |
| Cs–Cl | 3.458 | 1 | 0.0051 | 0.0098 | 0.0176 | 0.0259 | 0.0384 | 0.0511 | 58% |
| Cs–Cl | 3.477 | 1 | 0.0060 | 0.0116 | 0.0212 | 0.0312 | 0.0464 | 0.0617 | 61% |
| Cs–Cl | 3.483 | 1 | 0.0067 | 0.0131 | 0.0241 | 0.0356 | 0.0530 | 0.0705 | 73% |
| Cs–Cl | 3.498 | 1 | 0.0052 | 0.0105 | 0.0191 | 0.0280 | 0.0417 | 0.0554 | 58% |
| Cs–Cl | 3.503 | 1 | 0.0068 | 0.0130 | 0.0239 | 0.0353 | 0.0525 | 0.0699 | 65% |
| Cs–Cl | 3.513 | 1 | 0.0060 | 0.0144 | 0.0270 | 0.0399 | 0.0594 | 0.0790 | 47% |
| Cs–Cl | 3.531 | 1 | 0.0060 | 0.0137 | 0.0254 | 0.0375 | 0.0559 | 0.0744 | 53% |
| Cs–Cl | 3.534 | 1 | 0.0057 | 0.0115 | 0.0211 | 0.0310 | 0.0461 | 0.0613 | 54% |
| Cs–Cl | 3.536 | 1 | 0.0068 | 0.0139 | 0.0257 | 0.0379 | 0.0565 | 0.0751 | 63% |
| Cs–Cl | 3.545 | 1 | 0.0064 | 0.0131 | 0.0243 | 0.0358 | 0.0533 | 0.0709 | 60% |
| Cs–Cl | 3.548 | 1 | 0.0066 | 0.0152 | 0.0284 | 0.0420 | 0.0626 | 0.0832 | 53% |
| Cs–Cl | 3.558 | 1 | 0.0064 | 0.0130 | 0.0240 | 0.0354 | 0.0527 | 0.0701 | 60% |
| Cs–Cl | 3.562 | 1 | 0.0071 | 0.0143 | 0.0265 | 0.0392 | 0.0584 | 0.0777 | 58% |
| Cs–Cl | 3.570 | 1 | 0.0067 | 0.0160 | 0.0301 | 0.0446 | 0.0666 | 0.0886 | 43% |
| Cs–Cl | 3.573 | 1 | 0.0068 | 0.0154 | 0.0289 | 0.0427 | 0.0637 | 0.0847 | 53% |
| Cs–Cl | 3.585 | 1 | 0.0080 | 0.0179 | 0.0337 | 0.0499 | 0.0745 | 0.0992 | 60% |
| Cs–Cl | 3.593 | 1 | 0.0073 | 0.0160 | 0.0299 | 0.0443 | 0.0661 | 0.0879 | 55% |
| Cs–Cl | 3.633 | 1 | 0.0081 | 0.0191 | 0.0361 | 0.0536 | 0.0800 | 0.1064 | 43% |
| Cs–Cl | 3.655 | 1 | 0.0074 | 0.0183 | 0.0346 | 0.0513 | 0.0765 | 0.1018 | 37% |
| Cs–Cl | 3.683 | 1 | 0.0100 | 0.0285 | 0.0551 | 0.0820 | 0.1226 | 0.1633 | 34% |
| Cs–Cl | 3.696 | 1 | 0.0083 | 0.0196 | 0.0370 | 0.0549 | 0.0820 | 0.1092 | 39% |
| Cs–Cl | 3.700 | 1 | 0.0076 | 0.0217 | 0.0415 | 0.0617 | 0.0921 | 0.1227 | 27% |
| Cs–Cl | 3.719 | 1 | 0.0096 | 0.0250 | 0.0480 | 0.0714 | 0.1066 | 0.1420 | 28% |
| Cs–Cl | 3.739 | 1 | 0.0078 | 0.0212 | 0.0406 | 0.0603 | 0.0900 | 0.1198 | 34% |
| Cs–Cl | 3.824 | 1 | 0.0116 | 0.0358 | 0.0696 | 0.1039 | 0.1554 | 0.2070 | 11% |
| Cs–Cl | 3.832 | 1 | 0.0094 | 0.0275 | 0.0530 | 0.0789 | 0.1179 | 0.1570 | 23% |
| Cs–Cl | 3.840 | 1 | 0.0097 | 0.0318 | 0.0618 | 0.0921 | 0.1378 | 0.1835 | 24% |
| Cs–Cl | 3.927 | 1 | 0.0109 | 0.0367 | 0.0715 | 0.1067 | 0.1596 | 0.2126 | 8% |
| Cs–Cl | 3.967 | 1 | 0.0152 | 0.0510 | 0.0999 | 0.1492 | 0.2234 | 0.2977 | −11% |
| Cs–Cl | 4.081 | 1 | 0.0119 | 0.0363 | 0.0706 | 0.1053 | 0.1576 | 0.2099 | 7% |
| Cs–Cl | 4.241 | 1 | 0.0118 | 0.0373 | 0.0725 | 0.1082 | 0.1619 | 0.2157 | 1% |
| Cs–Cl | 4.302 | 1 | 0.0121 | 0.0444 | 0.0871 | 0.1300 | 0.1947 | 0.2594 | −7% |
| Cs–Cl | 4.377 | 1 | 0.0135 | 0.0453 | 0.0887 | 0.1324 | 0.1982 | 0.2641 | −4% |
| Cs–Cl | 4.474 | 1 | 0.0141 | 0.0482 | 0.0943 | 0.1408 | 0.2109 | 0.2810 | −3% |
| Cs–Cl | 4.485 | 1 | 0.0193 | 0.0700 | 0.1380 | 0.2063 | 0.3091 | 0.4120 | −15% |
| Au–Cl | 2.260 | 1 | 0.0016 | 0.0016 | 0.0019 | 0.0024 | 0.0033 | 0.0042 | 98% |
| Au–Cl | 2.275 | 1 | 0.0017 | 0.0017 | 0.0020 | 0.0026 | 0.0035 | 0.0045 | 97% |
| Au–Cl | 2.278 | 1 | 0.0017 | 0.0017 | 0.0021 | 0.0026 | 0.0036 | 0.0046 | 98% |
| Au–Cl | 2.279 | 1 | 0.0017 | 0.0017 | 0.0021 | 0.0026 | 0.0036 | 0.0046 | 98% |
| Au–Cl | 2.280 | 1 | 0.0017 | 0.0017 | 0.0021 | 0.0026 | 0.0036 | 0.0046 | 98% |
| Au–Cl | 2.287 | 1 | 0.0017 | 0.0018 | 0.0022 | 0.0028 | 0.0038 | 0.0049 | 98% |
| Au–Cl | 2.297 | 1 | 0.0018 | 0.0019 | 0.0023 | 0.0029 | 0.0040 | 0.0052 | 97% |
| Au–Cl | 2.322 | 1 | 0.0019 | 0.0020 | 0.0025 | 0.0033 | 0.0046 | 0.0059 | 97% |
| Tl–Cl | 3.084 | 1 | 0.0051 | 0.0088 | 0.0158 | 0.0232 | 0.0344 | 0.0457 | 73% |
| Tl–Cl | 3.157 | 1 | 0.0052 | 0.0095 | 0.0172 | 0.0253 | 0.0375 | 0.0499 | 64% |
| Tl–Cl | 3.199 | 1 | 0.0063 | 0.0131 | 0.0243 | 0.0359 | 0.0536 | 0.0712 | 69% |
| Tl–Cl | 3.296 | 1 | 0.0076 | 0.0172 | 0.0325 | 0.0482 | 0.0720 | 0.0958 | 51% |
| Tl–Cl | 3.380 | 1 | 0.0078 | 0.0206 | 0.0394 | 0.0586 | 0.0875 | 0.1164 | 48% |
| Tl–Cl | 3.386 | 1 | 0.0054 | 0.0127 | 0.0236 | 0.0348 | 0.0519 | 0.0690 | 53% |
| Tl–Cl | 3.447 | 1 | 0.0069 | 0.0150 | 0.0282 | 0.0417 | 0.0622 | 0.0827 | 47% |
| Tl–Cl | 3.891 | 1 | 0.0145 | 0.0517 | 0.1016 | 0.1519 | 0.2275 | 0.3031 | −1% |
| Tl–Cl | 4.060 | 1 | 0.0152 | 0.0557 | 0.1095 | 0.1638 | 0.2453 | 0.3269 | −7% |
| K–Au | 3.519 | 1 | 0.0058 | 0.0130 | 0.0244 | 0.0360 | 0.0537 | 0.0714 | 56% |
| K–Au | 3.994 | 1 | 0.0068 | 0.0167 | 0.0316 | 0.0469 | 0.0701 | 0.0933 | 45% |
| Cs–Zn | 3.854 | 1 | 0.0046 | 0.0108 | 0.0203 | 0.0301 | 0.0449 | 0.0597 | 58% |
| Cs–Au | 3.756 | 1 | 0.0041 | 0.0115 | 0.0223 | 0.0332 | 0.0497 | 0.0662 | 57% |
| Cs–Au | 3.815 | 1 | 0.0042 | 0.0120 | 0.0233 | 0.0348 | 0.0520 | 0.0693 | 56% |
| Cs–Au | 3.972 | 1 | 0.0048 | 0.0147 | 0.0286 | 0.0427 | 0.0639 | 0.0851 | 58% |
| Cs–Au | 4.039 | 1 | 0.0049 | 0.0148 | 0.0289 | 0.0432 | 0.0646 | 0.0861 | 51% |
| Cs–Au | 4.138 | 1 | 0.0072 | 0.0264 | 0.0521 | 0.0779 | 0.1167 | 0.1556 | 28% |
| Cs–Au | 4.139 | 1 | 0.0092 | 0.0353 | 0.0699 | 0.1046 | 0.1568 | 0.2090 | 13% |
| Cs–Au | 4.187 | 1 | 0.0051 | 0.0162 | 0.0316 | 0.0472 | 0.0707 | 0.0942 | 39% |
| Cs–Au | 4.308 | 1 | 0.0072 | 0.0264 | 0.0521 | 0.0779 | 0.1167 | 0.1556 | 38% |
| Cs–Au | 4.392 | 1 | 0.0072 | 0.0266 | 0.0524 | 0.0784 | 0.1175 | 0.1565 | 20% |
| Cs–Au | 4.411 | 1 | 0.0082 | 0.0307 | 0.0607 | 0.0908 | 0.1360 | 0.1813 | 24% |
| Cs–Au | 4.429 | 1 | 0.0066 | 0.0230 | 0.0452 | 0.0676 | 0.1013 | 0.1350 | 42% |
| Cs–Au | 4.570 | 1 | 0.0053 | 0.0171 | 0.0335 | 0.0501 | 0.0750 | 0.0999 | 44% |
| Cs–Au | 4.686 | 1 | 0.0072 | 0.0261 | 0.0515 | 0.0771 | 0.1155 | 0.1539 | 25% |

Where a shell is narrow, a measurement sees its thermal σ² and the static variance of its lengths added together. By kind, and split at any gap of over 0.2 Å, these are:

| Pair | Contacts in the primitive cell | Mean length (Å) | Static variance (Å²) | Thermal σ² at 20 K (Å²) | At 300 K | Range of lengths (Å) | Range of σ² at 300 K |
| --- | --- | --- | --- | --- | --- | --- | --- |
| K–Cl from 3.01 Å | 5 | 3.090 | 0.0051 | 0.0065 | 0.0234 | 3.008 to 3.199 | 0.0160 to 0.0338 |
| K–Cl from 3.42 Å | 1 | 3.424 | 0.0000 | 0.0144 | 0.1250 | 3.424 to 3.424 | 0.1250 to 0.1250 |
| Zn–Cl | 24 | 2.282 | 0.0029 | 0.0027 | 0.0051 | 2.193 to 2.371 | 0.0033 to 0.0075 |
| Cs–Cl | 54 | 3.624 | 0.0865 | 0.0076 | 0.0530 | 3.333 to 4.485 | 0.0190 to 0.2063 |
| Au–Cl | 8 | 2.285 | 0.0003 | 0.0017 | 0.0027 | 2.260 to 2.322 | 0.0024 to 0.0033 |
| Tl–Cl from 3.08 Å | 7 | 3.278 | 0.0156 | 0.0063 | 0.0382 | 3.084 to 3.447 | 0.0232 to 0.0586 |
| Tl–Cl from 3.89 Å | 2 | 3.975 | 0.0071 | 0.0148 | 0.1578 | 3.891 to 4.060 | 0.1519 to 0.1638 |
| K–Au from 3.52 Å | 1 | 3.519 | 0.0000 | 0.0058 | 0.0360 | 3.519 to 3.519 | 0.0360 to 0.0360 |
| K–Au from 3.99 Å | 1 | 3.994 | 0.0000 | 0.0068 | 0.0469 | 3.994 to 3.994 | 0.0469 to 0.0469 |
| Cs–Zn | 1 | 3.854 | 0.0000 | 0.0046 | 0.0301 | 3.854 to 3.854 | 0.0301 to 0.0301 |
| Cs–Au | 13 | 4.219 | 0.0727 | 0.0063 | 0.0635 | 3.756 to 4.686 | 0.0332 to 0.1046 |

#### Pair distribution

Every pair within 13.5 Å adds a Gaussian of variance σ² at its distance. With ρᵢⱼ(r) the pairs of two elements per Å and per atom, each counted from both of its atoms, ρ the atoms per Å³ and w an element's weight, G(r) = Σ wᵢ·wⱼ·ρᵢⱼ(r)/(⟨w⟩²·r) − 4πr·ρ. Here ρ = 1/30.199. For X-rays w is taken as the atomic number, and for neutrons it is the natural element's scattering length in pymatgen's table. At 300 K, in 1/Å²:

| r (Å) | X-rays | neutrons |
| --- | --- | --- |
| 1.20 | −0.50 | −0.50 |
| 1.30 | −0.54 | −0.54 |
| 1.40 | −0.58 | −0.58 |
| 1.50 | −0.62 | −0.62 |
| 1.60 | −0.67 | −0.67 |
| 1.70 | −0.71 | −0.71 |
| 1.80 | −0.75 | −0.75 |
| 1.90 | −0.79 | −0.79 |
| 2.00 | −0.83 | −0.83 |
| 2.10 | −0.75 | −0.68 |
| 2.20 | 0.48 | 0.97 |
| 2.30 | 1.59 | 2.01 |
| 2.40 | −0.38 | −0.13 |
| 2.50 | −0.97 | −0.93 |
| 2.60 | −1.07 | −1.07 |
| 2.70 | −1.09 | −1.11 |
| 2.80 | −1.06 | −1.10 |
| 2.90 | −0.95 | −1.03 |
| 3.00 | −0.76 | −0.90 |
| 3.10 | −0.51 | −0.70 |
| 3.20 | −0.15 | −0.35 |
| 3.30 | 0.31 | 0.17 |
| 3.40 | 0.68 | 0.74 |
| 3.50 | 0.82 | 1.31 |
| 3.60 | 0.84 | 1.82 |
| 3.70 | 0.83 | 2.02 |
| 3.80 | 0.74 | 1.71 |
| 3.90 | 0.58 | 1.11 |
| 4.00 | 0.42 | 0.57 |
| 4.10 | 0.33 | 0.24 |
| 4.20 | 0.29 | 0.04 |
| 4.30 | 0.24 | −0.11 |
| 4.40 | 0.15 | −0.21 |
| 4.50 | 0.07 | −0.13 |
| 4.60 | −0.05 | −0.17 |
| 4.70 | −0.20 | −0.48 |
| 4.80 | −0.28 | −0.60 |
| 4.90 | −0.29 | −0.62 |
| 5.00 | −0.23 | −0.59 |
| 5.10 | −0.16 | −0.55 |
| 5.20 | −0.10 | −0.51 |
| 5.30 | −0.07 | −0.48 |
| 5.40 | −0.06 | −0.45 |
| 5.50 | −0.09 | −0.42 |
| 5.60 | −0.12 | −0.39 |
| 5.70 | −0.17 | −0.34 |
| 5.80 | −0.21 | −0.29 |
| 5.90 | −0.24 | −0.23 |
| 6.00 | −0.24 | −0.13 |
| 6.10 | −0.19 | 0.01 |
| 6.20 | −0.10 | 0.16 |
| 6.30 | 0.04 | 0.30 |
| 6.40 | 0.22 | 0.41 |
| 6.50 | 0.42 | 0.47 |
| 6.60 | 0.58 | 0.50 |
| 6.70 | 0.65 | 0.50 |
| 6.80 | 0.63 | 0.49 |
| 6.90 | 0.53 | 0.46 |
| 7.00 | 0.37 | 0.42 |
| 7.10 | 0.21 | 0.37 |
| 7.20 | 0.05 | 0.30 |
| 7.30 | −0.08 | 0.22 |
| 7.40 | −0.18 | 0.14 |
| 7.50 | −0.28 | 0.05 |
| 7.60 | −0.36 | −0.03 |
| 7.70 | −0.42 | −0.11 |
| 7.80 | −0.45 | −0.17 |
| 7.90 | −0.45 | −0.22 |
| 8.00 | −0.43 | −0.25 |

#### Kinetic energies and isotopes

An atom's kinetic energy K is half of its share of every mode's energy, and its mean force constant is its mass times its mean square angular frequency. K exceeds the classical 3kT/2 by an amount that, when hot, goes as the force constant over the mass, so among one element's sites the stiffest draws the heavy isotopes most. Modes too soft to count elsewhere are given their classical energy here. For a nominal isotope one unit heavier than the element's mean mass m, whether or not it has one, ln β = (K/kT − 3/2)/(m + 1), to first order in the mass. For the first site below at 300 K that is (41.712/25.852 − 1.5)/(35.45 + 1) = 3.11×10⁻³. Between two phases at equilibrium the difference of their 1000 ln β is the vibrational part of the fractionation, per thousand. In the heaviest elements the nucleus's size matters more.

| Element | Atoms | Nearest neighbour (Å) | K at 20 K (meV) | K at 300 K | K at 600 K | Force constant (N/m) | 1000 ln β at 300 K | At 600 K |
| --- | --- | --- | --- | --- | --- | --- | --- | --- |
| Cl | 1 | 2.280 | 16.112 | 41.712 | 79.058 | 85 | 3.11 | 0.80 |
| Cl | 1 | 2.255 | 14.031 | 40.999 | 78.688 | 64 | 2.36 | 0.60 |
| Cl | 1 | 2.220 | 14.290 | 41.175 | 78.781 | 69 | 2.54 | 0.65 |
| Cl | 1 | 2.239 | 14.253 | 41.093 | 78.737 | 67 | 2.46 | 0.63 |
| Cl | 1 | 2.279 | 15.986 | 41.752 | 79.080 | 86 | 3.16 | 0.81 |
| Cl | 1 | 2.303 | 17.761 | 42.176 | 79.291 | 98 | 3.61 | 0.92 |
| Cl | 1 | 2.287 | 18.710 | 42.466 | 79.443 | 107 | 3.91 | 1.00 |
| Cl | 1 | 2.211 | 15.160 | 41.339 | 78.865 | 74 | 2.72 | 0.69 |
| Cl | 1 | 2.205 | 13.570 | 41.166 | 78.780 | 69 | 2.53 | 0.65 |
| Cl | 1 | 2.225 | 14.909 | 41.254 | 78.820 | 72 | 2.63 | 0.67 |
| Cl | 1 | 2.260 | 16.282 | 41.896 | 79.158 | 91 | 3.31 | 0.85 |
| Cl | 1 | 2.314 | 16.089 | 41.500 | 78.940 | 78 | 2.89 | 0.73 |
| Cl | 1 | 2.275 | 13.511 | 40.815 | 78.592 | 59 | 2.16 | 0.55 |
| Cl | 1 | 2.250 | 13.228 | 40.880 | 78.628 | 61 | 2.23 | 0.57 |
| Cl | 1 | 2.236 | 14.813 | 41.285 | 78.835 | 72 | 2.66 | 0.68 |
| Cl | 1 | 2.275 | 15.840 | 41.712 | 79.059 | 85 | 3.11 | 0.80 |
| Cl | 1 | 2.193 | 13.803 | 41.218 | 78.808 | 71 | 2.59 | 0.66 |
| Cl | 1 | 2.278 | 16.210 | 41.741 | 79.074 | 86 | 3.14 | 0.81 |
| Cl | 1 | 2.309 | 16.053 | 41.441 | 78.910 | 77 | 2.83 | 0.72 |
| Cl | 1 | 2.297 | 17.673 | 42.205 | 79.310 | 99 | 3.64 | 0.93 |
| Cl | 1 | 2.313 | 16.513 | 41.637 | 79.011 | 82 | 3.03 | 0.77 |
| Cl | 1 | 2.308 | 16.597 | 41.624 | 79.004 | 82 | 3.02 | 0.77 |
| Cl | 1 | 2.283 | 15.925 | 41.602 | 78.996 | 81 | 3.00 | 0.76 |
| Cl | 1 | 2.221 | 14.290 | 41.201 | 78.795 | 70 | 2.57 | 0.66 |
| K | 1 | 3.008 | 10.495 | 39.877 | 78.109 | 34 | 1.06 | 0.27 |
| Zn | 1 | 2.211 | 13.975 | 41.162 | 78.773 | 127 | 1.39 | 0.35 |
| Zn | 1 | 2.236 | 14.400 | 41.278 | 78.833 | 133 | 1.46 | 0.37 |
| Zn | 1 | 2.221 | 14.523 | 41.317 | 78.853 | 136 | 1.48 | 0.38 |
| Zn | 1 | 2.193 | 13.848 | 41.145 | 78.766 | 126 | 1.38 | 0.35 |
| Zn | 1 | 2.205 | 14.245 | 41.296 | 78.845 | 135 | 1.47 | 0.38 |
| Zn | 1 | 2.220 | 14.656 | 41.370 | 78.881 | 138 | 1.51 | 0.39 |
| Cs | 1 | 3.333 | 5.654 | 39.084 | 77.709 | 32 | 0.09 | 0.02 |
| Cs | 1 | 3.371 | 5.640 | 39.081 | 77.708 | 32 | 0.09 | 0.02 |
| Cs | 1 | 3.344 | 5.570 | 39.068 | 77.701 | 31 | 0.08 | 0.02 |
| Cs | 1 | 3.365 | 5.330 | 39.048 | 77.691 | 29 | 0.08 | 0.02 |
| Cs | 1 | 3.347 | 4.913 | 39.002 | 77.668 | 24 | 0.06 | 0.02 |
| Cs | 1 | 3.341 | 5.484 | 39.074 | 77.704 | 31 | 0.09 | 0.02 |
| Au | 1 | 2.279 | 6.921 | 39.667 | 78.012 | 144 | 0.17 | 0.04 |
| Au | 1 | 2.278 | 6.907 | 39.603 | 77.979 | 133 | 0.16 | 0.04 |
| Au | 1 | 2.260 | 6.891 | 39.672 | 78.015 | 145 | 0.17 | 0.04 |
| Au | 1 | 2.275 | 6.907 | 39.631 | 77.993 | 138 | 0.17 | 0.04 |
| Tl | 1 | 3.084 | 4.220 | 38.924 | 77.629 | 24 | 0.03 | 0.01 |

### Limits

As a test, six supercells were drawn from the harmonic phonons' own distribution of displacements, with zero-point motion. This is the rms force that the harmonic constants miss in them, as a share of the whole, at the first of 100, 300 and 600 K where it passes 40%. A large share need not shift an element's mean frequency much.

| T (K) | All atoms of ordering F2-1 | Cl | K | Zn | Cs | Au | Tl |
| --- | --- | --- | --- | --- | --- | --- | --- |
| 300 | 41% | 42% | 59% | 37% | 49% | 34% | 54% |

| T (K) | All atoms of ordering F2-2 | Cl | K | Zn | Cs | Au | Tl |
| --- | --- | --- | --- | --- | --- | --- | --- |
| 300 | 37% | 38% | 45% | 36% | 50% | 27% | 44% |
| 600 | 58% | 57% | 60% | 47% | 64% | 68% | 68% |

The motion is harmonic, so the peaks are symmetric. These values have no error bar of their own. With the force constants interpolated between the supercell's own wave vectors, ordering F2-1 has imaginary modes down to 0.12i THz, which are left out of any sum that meets them. At q = (−1/11, −3/11, −1/11) in the conventional cell's reciprocal axes, interpolation gives 0.12i THz, and a supercell that holds that wave vector gives 0.25 THz. So that mode is an artefact of the interpolation. In ordering F2-1 41% of the rms force at 300 K isn't harmonic, so its values at that temperature and above are rough. In ordering F2-2 58% of the rms force at 600 K isn't harmonic, so its values at that temperature and above are rough. For Cs in ordering F2-2 50% of the rms force isn't harmonic at 300 K, so that element's motion is rough from there. No separate long-range electric term is added to the phonons, so the splitting of longitudinal from transverse optical modes is missing at Γ and rough near it. The Cs–Cl shell has no clear end, as the next distance after 4.149 Å is 4.328 Å.

## Optical properties of Cs6KTlZn6Au4Cl24 in polymorph F2

Values are for ordering F2-1 (P1) alone. It stands for 94% of this polymorph's weight at 300 K, which includes any orderings that have no DFT of their own.

#### Set-up

The cell has 42 atoms, and these vectors in Å, which fix the axes x, y and z and all fractional coordinates: a₁ = (9.5762, -0.0056, -0.0065); a₂ = (0.0728, 10.0701, 0.0557); a₃ = (2.9737, 2.0091, 13.0724). The ground state is that of r²SCAN+rVV10 in VASP, at 600 eV on a 3×3×2 mesh, with 394 valence electrons.

```
       N       E                     dE             d eps       ncg     rms          rms(c)
DAV:   1    -0.668302782271E+03   -0.66830E+03   -0.87590E+00  7005   0.126E+01    0.800E+00
DAV:   2    -0.668271512053E+03    0.31270E-01   -0.69703E-01  8430   0.997E+00    0.540E+00
DAV:   3    -0.668260813905E+03    0.10698E-01   -0.20060E-01  8700   0.564E+00    0.142E+00
DAV:   4    -0.668264347229E+03   -0.35333E-02   -0.85107E-02  8325   0.249E+00    0.654E-01
DAV:   5    -0.668261312296E+03    0.30349E-02   -0.14908E-02  8595   0.102E+00    0.368E-01
DAV:   6    -0.668261629224E+03   -0.31693E-03   -0.58121E-03  8460   0.546E-01    0.182E-01
DAV:   7    -0.668261722863E+03   -0.93639E-04   -0.92184E-04  8670   0.250E-01    0.648E-02
DAV:   8    -0.668261709544E+03    0.13319E-04   -0.15828E-04  7815   0.120E-01    0.524E-02
DAV:   9    -0.668261686926E+03    0.22618E-04   -0.21117E-05  4200   0.474E-02    0.312E-02
DAV:  10    -0.668261678733E+03    0.81932E-05   -0.12332E-04  5640   0.515E-02
   1 F= -.66826168E+03 E0= -.66826168E+03  d E =-.880198E-26
```

Its density was then held while many empty bands were found on other meshes. ε₂ is the sum of the squared dipoles of all the vertical transitions at each energy, integrated by tetrahedra, and ε₁ follows from it by the Kramers–Kronig relation. This treats electrons and holes as independent, so it has no excitons, no local fields and no transitions that need a phonon. These are the optical run's main settings.

```
ENCUT = 600
NBANDS = 545
ISMEAR = -5
SIGMA = 0.03
METAGGA = R2SCAN
LUSE_VDW = True
BPARAM = 11.95
CPARAM = 0.0093
ICHARG = 11
LOPTICS = True
OMEGAMAX = 120
NEDOS = 12001
CSHIFT = 1e-06
```

#### Convergence

On the 2×2×2 mesh VASP's real part begins with the static tensor:

```
  frequency dependent      REAL DIELECTRIC FUNCTION (independent particle, no local field effects) density-density
     E(ev)        X           Y           Z          XY          YZ          ZX
    0.000000    3.238596    3.161864    3.221292   -0.005126   -0.064746   -0.028232
```

On the 3×2×2 mesh VASP's real part begins with the static tensor:

```
  frequency dependent      REAL DIELECTRIC FUNCTION (independent particle, no local field effects) density-density
     E(ev)        X           Y           Z          XY          YZ          ZX
    0.000000    3.245224    3.167662    3.228006   -0.005056   -0.064250   -0.028160
```

| Mesh | Distinct points | Bands | Complete to (eV) | Least direct gap (eV) | ε₁(0) along x | Along y | Along z | Mean |
| --- | --- | --- | --- | --- | --- | --- | --- | --- |
| 2×2×2 | 8 | 600 | 24.91 | 3.589 | 3.239 | 3.162 | 3.221 | 3.207 |
| 3×2×2 | 8 | 600 | 24.91 | 3.589 | 3.245 | 3.168 | 3.228 | 3.214 |

A run is complete up to its top band's lowest level, measured from the valence top. VASP rounds the number of bands up to suit its processors, so two meshes can have unlike numbers. The finer mesh is the one used from here on. As a check, the static limit was also summed directly from the dipoles at the mesh's points, as ε = 1 + (8π e²/V) Σ w r²/ΔE, where r² is the squared dipole as a mean over x, y and z, with e² = 14.400 eV Å, V = 1259.73 Å³ and w each point's weight with its spins. That gives 3.207, against 3.214 from VASP. Up to 22 eV, where both runs are complete, this sum is 3.154 on the coarser mesh and 3.154 on the finer. The table shows how this sum and the oscillator strengths build up with the transitions' energy.

| Up to (eV) | ε₁(0) so far | Electrons' worth of strength |
| --- | --- | --- |
| 4 | 1.010 | 0.14 |
| 5 | 1.069 | 1.29 |
| 6 | 1.257 | 6.60 |
| 7 | 1.537 | 17.52 |
| 8 | 1.775 | 29.69 |
| 9 | 1.994 | 44.14 |
| 10 | 2.204 | 61.49 |
| 11 | 2.390 | 80.16 |
| 12 | 2.538 | 98.00 |
| 14 | 2.768 | 133.40 |
| 16 | 2.963 | 173.21 |
| 18 | 3.061 | 198.91 |
| 20 | 3.117 | 217.06 |
| 22 | 3.154 | 231.93 |
| 24 | 3.178 | 243.56 |
| 26 | 3.192 | 251.55 |
| 28 | 3.199 | 255.86 |
| 30 | 3.202 | 258.41 |
| all | 3.207 | 265.72 |

A complete set of bands would give about the cell's 394 electrons, so 128 are missing, all in transitions above 24.91 eV. One electron's strength at the energy ΔE adds (4π e² ħ²/mV)/ΔE² = 1.09 eV²/ΔE² to the static permittivity. So the permittivity here is too low, by at most 128 × 1.09/24.91² = 0.23, and by less as far as those transitions lie higher.

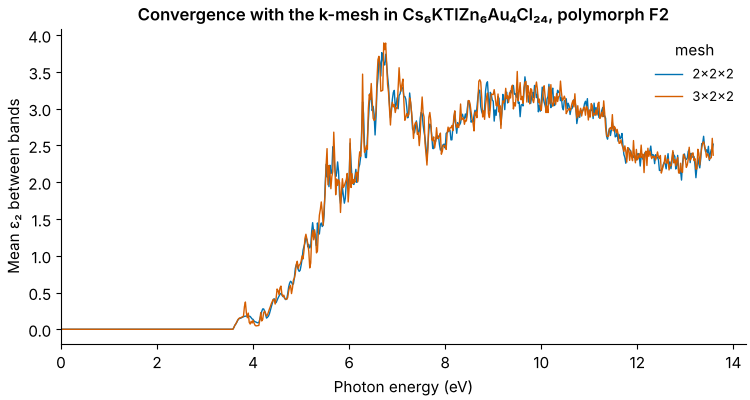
The mean ε₂ of transitions between bands on each k-mesh, as calculated, with no shift and no further smoothing.

#### The gap

The band edges were sought on the finer mesh and in a further run at the held density, at Γ and at the band edges' own points. These are VASP's levels in eV round the gap, where the edges and the least direct gap lie.

```
 k-point     7 :       0.0000    0.5000    0.5000
  band No.  band energies     occupation
    196       0.4893      2.00000
    197       0.5763      2.00000
    198       4.1710      0.00000
    199       4.8173      0.00000
 k-point     3 :       0.0000    0.0000    0.0000
  band No.  band energies     occupation
    196       0.5076      2.00000
    197       0.5409      2.00000
    198       4.1465      0.00000
    199       4.7233      0.00000
 k-point     1 :       0.0000    0.5000    0.0000
  band No.  band energies     occupation
    196       0.4927      2.00000
    197       0.5649      2.00000
    198       4.1535      0.00000
    199       4.8840      0.00000
```

So r²SCAN+rVV10 has the valence top at (0, 0.5, 0.5) and the conduction bottom at Γ, and its gap is 4.1465 − 0.5763 = 3.570 eV. The least direct gap is 3.589 eV, at (0, 0.5, 0).

A semilocal functional tends to make gaps too narrow, so the levels were calculated again in the hybrid HSE06. A gap needs fewer k-points than a spectrum does. It was run at 500 eV on a 2×2×1 mesh, with the band edges' own points added at no weight where the mesh lacks them. r²SCAN was run first with the same settings and no rVV10, to give the starting orbitals and a gap to compare with.

```
 k-point     5 :       0.0000    0.3333    0.5000
  band No.  band energies     occupation
    196       0.5081      2.00000
    197       0.5857      2.00000
    198       4.2348      0.00000
    199       4.8287      0.00000
 k-point     1 :       0.0000    0.0000    0.0000
  band No.  band energies     occupation
    196       0.5240      2.00000
    197       0.5572      2.00000
    198       4.2003      0.00000
    199       4.7763      0.00000
 k-point     3 :       0.0000    0.5000    0.0000
  band No.  band energies     occupation
    196       0.5090      2.00000
    197       0.5809      2.00000
    198       4.2041      0.00000
    199       4.9257      0.00000
```

Its gap is 4.2003 − 0.5857 = 3.615 eV, and its least direct gap among these few points 3.623 eV. The hybrid then took these settings and cycles.

```
ENCUT = 500
NBANDS = 220
GGA = PE
LHFCALC = True
HFSCREEN = 0.20787
PRECFOCK = Fast
```

```
       N       E                     dE             d eps       ncg     rms          rms(c)
DAV:   1    -0.154851345733E+03   -0.15485E+03   -0.55165E+00  3600   0.387E+01    0.296E+01
DAV:   2    -0.154983811945E+03   -0.13247E+00   -0.11822E+00  3580   0.418E+00    0.256E+01
DAV:   3    -0.154980166595E+03    0.36454E-02   -0.89087E-02  4100   0.267E+00    0.211E+01
DAV:   4    -0.154977253582E+03    0.29130E-02   -0.17944E-02  3300   0.129E+00    0.160E+01
DAV:   5    -0.154976673352E+03    0.58023E-03   -0.44130E-03  2280   0.486E-01    0.122E+01
DAV:   6    -0.154976765111E+03   -0.91758E-04   -0.34853E-03  2260   0.248E-01    0.924E+00
DAV:   7    -0.154976899679E+03   -0.13457E-03   -0.62488E-04  1620   0.172E-01
   1 F= -.15497690E+03 E0= -.15497690E+03  d E =-.324691E-29
```

These are its levels at every point that was run.

```
 k-point     1 :       0.0000    0.0000    0.0000
  band No.  band energies     occupation
    196       0.0103      2.00000
    197       0.0413      2.00000
    198       4.5666      0.00000
    199       5.1323      0.00000
 k-point     2 :       0.5000    0.0000    0.0000
  band No.  band energies     occupation
    196      -0.0854      2.00000
    197       0.0074      2.00000
    198       4.8972      0.00000
    199       5.0892      0.00000
 k-point     3 :       0.0000    0.5000    0.0000
  band No.  band energies     occupation
    196      -0.0065      2.00000
    197       0.0753      2.00000
    198       4.5701      0.00000
    199       5.3313      0.00000
 k-point     4 :       0.5000    0.5000    0.0000
  band No.  band energies     occupation
    196      -0.0720      2.00000
    197       0.0169      2.00000
    198       4.8709      0.00000
    199       5.2190      0.00000
 k-point     5 :       0.0000    0.3333    0.5000
  band No.  band energies     occupation
    196      -0.0034      2.00000
    197       0.0795      2.00000
    198       4.6083      0.00000
    199       5.2039      0.00000
```

The valence top lies at (0, 0.333, 0.5) and the conduction bottom at Γ, so the gap is 4.5666 − 0.0795 = 4.487 eV. Among these points the least direct gap is 4.495 eV, at (0, 0.5, 0). At the same settings the hybrid thus changes the gap by +0.873 eV. Those settings, with no rVV10, a lower cutoff and fewer points, take the gap from r²SCAN+rVV10's 3.570 to 3.615 eV, which no error bar here covers. Against the gap of the spectrum's own bands, HSE06's lies 4.4871 − 3.5702 = 0.9169 eV higher. Moving all their empty levels up by that puts their least direct gap at 3.589 + 0.917 = 4.51 eV.

For an error bar both were run again on a 1×1×1 mesh. First r²SCAN, then HSE06:

```
 k-point     2 :       0.0000    0.3333    0.5000
  band No.  band energies     occupation
    196       0.5064      2.00000
    197       0.5838      2.00000
    198       4.2341      0.00000
    199       4.8285      0.00000
 k-point     1 :       0.0000    0.0000    0.0000
  band No.  band energies     occupation
    196       0.5223      2.00000
    197       0.5553      2.00000
    198       4.2001      0.00000
    199       4.7759      0.00000
```

```
 k-point     2 :       0.0000    0.3333    0.5000
  band No.  band energies     occupation
    196      -0.0138      2.00000
    197       0.0726      2.00000
    198       4.6121      0.00000
    199       5.2048      0.00000
 k-point     1 :       0.0000    0.0000    0.0000
  band No.  band energies     occupation
    196      -0.0021      2.00000
    197       0.0358      2.00000
    198       4.5753      0.00000
    199       5.1365      0.00000
```

Here the gaps are 4.2001 − 0.5838 = 3.616 eV and 4.5753 − 0.0726 = 4.503 eV, so the hybrid's change is +0.886 eV. HSE06's gaps on the two meshes differ by |4.4871 − 4.5027| = 0.0156 eV.

Heavy atoms' orbitals make up part of the band edges, so r²SCAN was also run with spinors and spin–orbit coupling, self-consistently on a 2×2×1 mesh with the band edges' own points added. Without the coupling it gave edges that are already printed above. These are the edges with it, where each level holds one electron.

```
 k-point     5 :       0.0000    0.3333    0.5000
  band No.  band energies     occupation
    391       0.6844      1.00000
    392       0.6927      1.00000
    393       0.7642      1.00000
    394       0.7734      1.00000
    395       4.2071      0.00000
    396       4.2135      0.00000
    397       4.6972      0.00000
    398       4.7333      0.00000
 k-point     3 :       0.0000    0.5000    0.0000
  band No.  band energies     occupation
    391       0.6920      1.00000
    392       0.6920      1.00000
    393       0.7668      1.00000
    394       0.7668      1.00000
    395       4.1778      0.00000
    396       4.1778      0.00000
    397       4.7731      0.00000
    398       4.7731      0.00000
```

The gap goes from 4.2003 − 0.5857 = 3.615 eV to 4.1778 − 0.7734 = 3.404 eV, a change of -0.210 eV. Added to HSE06's gap, that gives 4.28 eV. The spectrum below leaves the coupling out.

#### Which transitions are allowed

A transition's oscillator strength along an axis is f = ΔE |r|² / (ħ²/2m), with r the dipole between its two states, read from VASP's file WAVEDER. It is added up over degenerate levels, for one spin. ħ²/2m is 3.810 eV Å². Here and below, physical constants are CODATA's. V1 is the highest filled band and C1 the lowest empty one. Here a transition counts as allowed if f reaches 0.05 along some axis, as forbidden if it stays under 0.001, and as weak in between. These are the lowest at the points of the further run, among those from at most the 11 highest filled bands to at most the 7 lowest empty ones, with r²SCAN+rVV10's own energies.

At (0, 0.5, 0):

| ΔE (eV) | From | To | r² along x, y, z (Å²) | f along x | f along y | f along z | Kind |
| --- | --- | --- | --- | --- | --- | --- | --- |
| 3.589 | V1 (Au d 60% and Cl p 27%) | C1 (Au d 30%, Cl p 25%, Au s 19% and Cl s 11%) | 0.0192, 0.1013, 0.0494 | 0.0181 | 0.0954 | 0.0465 | allowed |
| 3.661 | V2 (Au d 61% and Cl p 28%) | C1 (Au d 30%, Cl p 25%, Au s 19% and Cl s 11%) | 0.0309, 0.0107, 0.0095 | 0.0297 | 0.0103 | 0.0092 | weak |
| 3.743 | V3 (Au d 63% and Cl p 30%) | C1 (Au d 30%, Cl p 25%, Au s 19% and Cl s 11%) | 0.0047, 0.0065, 0.0157 | 0.0046 | 0.0064 | 0.0154 | weak |
| 3.782 | V4 (Au d 63% and Cl p 24%) | C1 (Au d 30%, Cl p 25%, Au s 19% and Cl s 11%) | 0.0086, 0.0013, 0.0016 | 0.0086 | 0.0013 | 0.0016 | weak |
| 3.940 | V5 (Cl p 41%, Au d 33% and Tl s 20%) | C1 (Au d 30%, Cl p 25%, Au s 19% and Cl s 11%) | 0.0203, 0.0279, 0.0009 | 0.0209 | 0.0289 | 0.0010 | weak |
| 4.120 | V6 (Au d 58% and Cl p 39%) | C1 (Au d 30%, Cl p 25%, Au s 19% and Cl s 11%) | 0.0001, 0.0004, 0.0000 | 0.0001 | 0.0004 | 0.0000 | forbidden |
| 4.219 | V7 (Au d 56% and Cl p 40%) | C1 (Au d 30%, Cl p 25%, Au s 19% and Cl s 11%) | 0.0040, 0.0044, 0.0152 | 0.0044 | 0.0049 | 0.0168 | weak |
| 4.268 | V8 (Au d 56% and Cl p 38%) | C1 (Au d 30%, Cl p 25%, Au s 19% and Cl s 11%) | 0.0032, 0.0559, 0.0000 | 0.0036 | 0.0626 | 0.0000 | allowed |
| 4.286 | V9 (Au d 59% and Cl p 35%) | C1 (Au d 30%, Cl p 25%, Au s 19% and Cl s 11%) | 0.0070, 0.0003, 0.0000 | 0.0079 | 0.0003 | 0.0000 | weak |
| 4.317 | V10 (Au d 63% and Cl p 31%) | C1 (Au d 30%, Cl p 25%, Au s 19% and Cl s 11%) | 0.0028, 0.0185, 0.0177 | 0.0032 | 0.0209 | 0.0201 | weak |
| 4.319 | V1 (Au d 60% and Cl p 27%) | C2 (Cl p 28%, Au d 25% and Au s 20%) | 0.0056, 0.0028, 0.0017 | 0.0064 | 0.0032 | 0.0019 | weak |
| 4.331 | V11 (Au d 63% and Cl p 32%) | C1 (Au d 30%, Cl p 25%, Au s 19% and Cl s 11%) | 0.0087, 0.0052, 0.0068 | 0.0099 | 0.0059 | 0.0078 | weak |

At (0, 0.333, 0.5):

| ΔE (eV) | From | To | r² along x, y, z (Å²) | f along x | f along y | f along z | Kind |
| --- | --- | --- | --- | --- | --- | --- | --- |
| 3.615 | V1 (Au d 59% and Cl p 28%) | C1 (Au d 31%, Cl p 25%, Au s 20% and Cl s 10%) | 0.0192, 0.0707, 0.0404 | 0.0182 | 0.0671 | 0.0384 | allowed |
| 3.694 | V2 (Au d 62% and Cl p 26%) | C1 (Au d 31%, Cl p 25%, Au s 20% and Cl s 10%) | 0.0377, 0.0265, 0.0172 | 0.0366 | 0.0257 | 0.0166 | weak |
| 3.773 | V3 (Au d 63% and Cl p 31%) | C1 (Au d 31%, Cl p 25%, Au s 20% and Cl s 10%) | 0.0070, 0.0024, 0.0176 | 0.0069 | 0.0023 | 0.0174 | weak |
| 3.820 | V4 (Au d 63% and Cl p 24%) | C1 (Au d 31%, Cl p 25%, Au s 20% and Cl s 10%) | 0.0037, 0.0032, 0.0028 | 0.0037 | 0.0032 | 0.0028 | weak |
| 3.974 | V5 (Cl p 42%, Au d 32% and Tl s 19%) | C1 (Au d 31%, Cl p 25%, Au s 20% and Cl s 10%) | 0.0253, 0.0183, 0.0002 | 0.0264 | 0.0191 | 0.0003 | weak |
| 4.149 | V6 (Au d 58% and Cl p 39%) | C1 (Au d 31%, Cl p 25%, Au s 20% and Cl s 10%) | 0.0004, 0.0014, 0.0004 | 0.0004 | 0.0015 | 0.0004 | weak |
| 4.205 | V1 (Au d 59% and Cl p 28%) | C2 (Cl p 26%, Au d 23%, Au s 17% and Cl s 10%) | 0.0024, 0.0080, 0.0084 | 0.0027 | 0.0088 | 0.0092 | weak |
| 4.271 | V7 (Au d 57% and Cl p 39%) | C1 (Au d 31%, Cl p 25%, Au s 20% and Cl s 10%) | 0.0029, 0.0045, 0.0078 | 0.0033 | 0.0051 | 0.0088 | weak |
| 4.284 | V2 (Au d 62% and Cl p 26%) | C2 (Cl p 26%, Au d 23%, Au s 17% and Cl s 10%) | 0.0003, 0.0061, 0.0232 | 0.0003 | 0.0068 | 0.0261 | weak |
| 4.303 | V8 (Au d 58% and Cl p 37%) | C1 (Au d 31%, Cl p 25%, Au s 20% and Cl s 10%) | 0.0003, 0.0258, 0.0015 | 0.0003 | 0.0291 | 0.0018 | weak |
| 4.315 | V9 (Au d 60% and Cl p 35%) | C1 (Au d 31%, Cl p 25%, Au s 20% and Cl s 10%) | 0.0058, 0.0082, 0.0001 | 0.0065 | 0.0093 | 0.0001 | weak |
| 4.352 | V10 (Au d 62% and Cl p 29%) | C1 (Au d 31%, Cl p 25%, Au s 20% and Cl s 10%) | 0.0049, 0.0295, 0.0149 | 0.0056 | 0.0337 | 0.0170 | weak |

At Γ:

| ΔE (eV) | From | To | r² along x, y, z (Å²) | f along x | f along y | f along z | Kind |
| --- | --- | --- | --- | --- | --- | --- | --- |
| 3.606 | V1 (Au d 61% and Cl p 28%) | C1 (Au d 31%, Cl p 23%, Au s 17% and Cl s 13%) | 0.0141, 0.0011, 0.0151 | 0.0134 | 0.0011 | 0.0143 | weak |
| 3.639 | V2 (Au d 62% and Cl p 26%) | C1 (Au d 31%, Cl p 23%, Au s 17% and Cl s 13%) | 0.0220, 0.0312, 0.0353 | 0.0210 | 0.0298 | 0.0337 | weak |
| 3.745 | V3 (Au d 65% and Cl p 31%) | C1 (Au d 31%, Cl p 23%, Au s 17% and Cl s 13%) | 0.0037, 0.0001, 0.0064 | 0.0036 | 0.0001 | 0.0063 | weak |
| 3.795 | V4 (Au d 62%, Cl p 22% and Au s 12%) | C1 (Au d 31%, Cl p 23%, Au s 17% and Cl s 13%) | 0.0004, 0.0027, 0.0018 | 0.0004 | 0.0026 | 0.0018 | weak |
| 3.930 | V5 (Cl p 42%, Au d 32% and Tl s 20%) | C1 (Au d 31%, Cl p 23%, Au s 17% and Cl s 13%) | 0.0003, 0.0098, 0.0020 | 0.0003 | 0.0101 | 0.0020 | weak |
| 4.122 | V6 (Au d 61% and Cl p 37%) | C1 (Au d 31%, Cl p 23%, Au s 17% and Cl s 13%) | 0.0002, 0.0038, 0.0004 | 0.0002 | 0.0041 | 0.0005 | weak |
| 4.182 | V1 (Au d 61% and Cl p 28%) | C2 (Cl p 24%, Au d 22%, Au s 19% and Tl p 16%) | 0.0360, 0.0032, 0.0008 | 0.0396 | 0.0035 | 0.0009 | weak |
| 4.216 | V2 (Au d 62% and Cl p 26%) | C2 (Cl p 24%, Au d 22%, Au s 19% and Tl p 16%) | 0.0025, 0.0693, 0.0385 | 0.0028 | 0.0767 | 0.0426 | allowed |
| 4.264 | V7+8 (Au d 58% and Cl p 38%) | C1 (Au d 31%, Cl p 23%, Au s 17% and Cl s 13%) | 0.0032, 0.0006, 0.0025 | 0.0036 | 0.0006 | 0.0028 | weak |
| 4.281 | V9 (Au d 59% and Cl p 36%) | C1 (Au d 31%, Cl p 23%, Au s 17% and Cl s 13%) | 0.0001, 0.0063, 0.0006 | 0.0001 | 0.0071 | 0.0007 | weak |
| 4.317 | V10 (Au d 62% and Cl p 32%) | C1 (Au d 31%, Cl p 23%, Au s 17% and Cl s 13%) | 0.0018, 0.0019, 0.0004 | 0.0021 | 0.0021 | 0.0004 | weak |
| 4.321 | V3 (Au d 65% and Cl p 31%) | C2 (Cl p 24%, Au d 22%, Au s 19% and Tl p 16%) | 0.0020, 0.0012, 0.0037 | 0.0023 | 0.0014 | 0.0042 | weak |

The lowest transition, at (0, 0.5, 0), goes from Au d 60% and Cl p 27% to Au d 30%, Cl p 25%, Au s 19% and Cl s 11%. It is allowed, with f = 0.095 along y.

#### The spectrum

These are rows of VASP's imaginary part, every 0.1 eV and then every 0.5, on the 3×2×2 mesh, from just under the gap, before any shift.

```
  frequency dependent IMAGINARY DIELECTRIC FUNCTION (independent particle, no local field effects) density-density
     E(ev)      X         Y         Z        XY        YZ        ZX
    3.300000    0.000000    0.000000    0.000000    0.000000    0.000000    0.000000
    3.400000    0.000000    0.000000    0.000000    0.000000    0.000000    0.000000
    3.500000    0.000000    0.000000    0.000000    0.000000    0.000000    0.000000
    3.600000    0.010920    0.043665    0.026241   -0.018754   -0.031854    0.016082
    3.700000    0.096600    0.193148    0.145393   -0.107716   -0.156181    0.103587
    3.800000    0.117770    0.211673    0.203067   -0.107596   -0.176823    0.127355
    3.900000    0.204043    0.204367    0.280432   -0.114719   -0.207096    0.167700
    4.000000    0.146514    0.184503    0.106774    0.074950   -0.107602   -0.012316
    4.100000    0.078785    0.064303    0.005067    0.060341   -0.005794   -0.014432
    4.200000    0.180928    0.089917    0.103165   -0.079702   -0.070314    0.083399
    4.300000    0.142130    0.212206    0.213404   -0.006363   -0.104997    0.011881
    4.400000    0.585117    0.355984    0.196139    0.024286   -0.065297    0.025837
    4.500000    0.834756    0.512957    0.394539    0.188764   -0.179201   -0.258014
    4.600000    0.866003    0.382577    0.180381    0.048139   -0.103644   -0.069071
    4.700000    0.400030    0.551633    0.273899    0.037758   -0.046657    0.042528
    4.800000    0.610122    0.395508    0.357047   -0.056096   -0.163440    0.036470
    4.900000    1.123600    0.750626    0.783723   -0.226256   -0.184767   -0.049868
    5.000000    1.193104    0.817424    0.744018   -0.091531   -0.113519   -0.366495
    5.100000    1.493353    1.279886    1.198791   -0.294515    0.140978   -0.331164
    5.200000    1.208141    0.690379    0.791013   -0.096438    0.136951   -0.157078
    5.300000    1.569966    1.072071    1.162750    0.180595    0.067785   -0.339316
    5.400000    1.994569    1.581517    1.296221    0.260267   -0.089068   -0.452258
    5.500000    1.904469    1.698614    1.800619   -0.392909   -0.153338    0.078221
    5.600000    2.127616    1.972566    2.345944   -0.646401   -0.666151    0.728201
    5.700000    2.124200    1.924632    2.640385   -0.335433   -0.360305    0.101337
    5.800000    1.891524    2.116159    2.273428   -0.301995    0.045214   -0.038293
    5.900000    2.082970    1.714750    2.116713    0.015560   -0.096163   -0.380797
    6.000000    1.857185    1.657161    1.879514    0.189121   -0.096781   -0.151540
    6.100000    2.238947    1.691192    2.101861    0.145697   -0.035904   -0.151710
    6.200000    2.804426    1.896909    2.339682    0.445867   -0.050972   -0.187679
    6.300000    2.439776    2.236880    3.164910   -0.025910    0.154868   -0.249574
    6.400000    3.141303    2.477952    3.578950    0.074088    0.261635    0.196714
    6.500000    2.426185    2.985297    3.175447   -0.174175    0.015921   -0.179161
    6.600000    4.227724    3.214426    3.661566   -0.024414    0.064763   -0.533509
    6.700000    3.048160    2.917206    3.543243    0.198419   -0.446585    0.055996
    6.800000    2.909128    3.707964    3.188300    0.006329    0.143862   -0.050994
    6.900000    3.220587    3.026268    3.030172   -0.152633   -0.065894   -0.242777
    7.000000    2.631506    2.781563    3.347485   -0.035766   -0.264733    0.261521
    7.100000    3.122519    3.307574    3.422721   -0.135428   -0.561204   -0.239664
    7.200000    2.978012    2.775752    2.941094    0.227519   -0.126320   -0.155885
    7.300000    3.079883    2.741516    3.113699    0.313492   -0.697870   -0.120394
    7.400000    2.995257    2.585118    2.900257   -0.139686    0.017397   -0.347491
    7.500000    3.087763    2.630178    2.899750    0.086250   -0.345456   -0.299780
    7.600000    2.392190    1.942941    2.772525   -0.032330    0.000114   -0.319508
    7.700000    2.796602    2.687591    3.424547    0.133773   -0.368225   -0.462423
    7.800000    2.679483    2.317939    2.490887   -0.168917   -0.087373   -0.195864
    7.900000    2.867632    2.547902    2.812584    0.112137   -0.240889   -0.027663
    8.000000    2.723709    2.461012    2.190065   -0.124551   -0.186723   -0.016903
    8.100000    2.488337    3.128907    2.746906    0.085084   -0.087088   -0.301211
    8.200000    3.066384    2.888493    2.949447    0.050823   -0.204296   -0.161482
    8.300000    2.590232    2.688891    2.883598    0.102520   -0.391662   -0.322331
    8.400000    2.735849    2.956407    2.413630    0.092297   -0.369664   -0.189972
    8.500000    3.344585    3.314505    2.721126    0.197747   -0.301514   -0.126572
    8.600000    2.808464    2.798857    2.510333    0.156673   -0.274150   -0.155081
    8.700000    3.589539    3.320037    3.492661    0.151786   -0.362819   -0.055210
    8.800000    3.235334    2.985459    2.853720    0.218513   -0.110421   -0.030182
    8.900000    2.943634    2.993858    2.674706    0.166131   -0.015454    0.288096
    9.000000    3.040955    3.311419    3.349940    0.082183   -0.245648    0.185948
    9.100000    3.643103    2.973414    3.372320   -0.036356   -0.271393   -0.119122
    9.200000    3.152880    2.856848    3.211054   -0.009628   -0.064850    0.241254
    9.300000    3.084780    3.227016    3.127797    0.213247   -0.146269    0.146650
    9.400000    3.558257    3.039596    3.403023    0.051036    0.062375    0.167598
    9.500000    3.736530    3.543016    3.588412    0.052958    0.170721    0.203948
    9.600000    3.442068    3.067483    3.194567    0.103045   -0.080844    0.147701
    9.700000    3.337448    2.693959    2.833053    0.023733    0.150960    0.136220
    9.800000    3.598235    3.069534    3.209705    0.005930    0.092838    0.098243
    9.900000    3.391603    3.441648    3.439600   -0.022526    0.095566    0.191483
   10.000000    2.958298    2.937589    3.093001   -0.056850   -0.197038    0.216767
   10.100000    2.853240    2.914092    2.961479   -0.021865    0.160011    0.101114
   10.200000    3.457219    3.404566    3.597472    0.019259    0.160193    0.083964
   10.300000    2.687057    3.143599    2.900978   -0.061781    0.075858    0.024893
   10.400000    3.274751    3.672612    3.124640    0.101387    0.155692    0.134458
   10.500000    3.152375    3.430117    2.995032    0.116364   -0.005515    0.117828
   10.600000    2.863848    3.147860    2.965873   -0.040795    0.032932   -0.017115
   10.700000    3.198894    3.267752    3.347567   -0.082292    0.133446   -0.057626
   10.800000    2.990914    3.051708    2.976900    0.208582    0.110399    0.236146
   10.900000    2.916382    3.296833    2.934709    0.005722   -0.012080    0.137095
   11.000000    3.152639    3.129245    2.925545   -0.199303   -0.120003   -0.132680
   11.100000    2.887184    3.298120    2.888211   -0.075686   -0.031393   -0.291361
   11.200000    2.720623    3.345245    3.141613   -0.213536   -0.009729    0.111451
   11.300000    3.085896    3.085494    3.211761   -0.159114    0.267281   -0.053181
   11.400000    2.490561    2.809822    2.426383    0.011470    0.022793   -0.059627
   11.500000    2.533446    2.815429    2.709989   -0.063059    0.032940    0.065394
   11.600000    2.429147    2.798705    2.674549   -0.021556    0.009136   -0.082184
   11.700000    2.309661    2.605791    2.460509   -0.047551    0.043370   -0.017329
   11.800000    2.404720    2.455159    2.623999   -0.090280    0.002031   -0.019477
   11.900000    2.198897    2.278799    2.232444   -0.024680   -0.011302   -0.136686
   12.000000    2.082450    2.340620    2.370846    0.062096    0.032163   -0.003850
   12.100000    2.202992    2.241217    2.377135   -0.063344   -0.115695   -0.040632
   12.200000    1.922311    2.219100    2.292061    0.122636   -0.066465   -0.070675
   12.300000    2.474277    2.481871    2.310056   -0.053280    0.116915    0.133568
   12.400000    2.417543    2.431450    2.453468    0.177705    0.149719    0.150327
   12.500000    2.019110    1.931952    2.292738    0.018863    0.079310    0.021203
   12.600000    2.327259    2.288181    2.214447    0.078413    0.042321    0.062366
   12.700000    2.090623    2.313503    2.231973    0.083409   -0.007634    0.031265
   12.800000    2.161865    2.161276    2.169173   -0.002611    0.164432    0.056375
   12.900000    2.212867    2.299914    2.280583    0.029156    0.071217   -0.003592
   13.000000    2.245041    2.398872    2.290785   -0.137359    0.142331   -0.002533
   13.100000    2.146358    2.256685    2.323251   -0.167423    0.086002   -0.030095
   13.200000    2.574355    2.274327    2.366837   -0.032839    0.020100    0.094799
   13.300000    2.048570    2.578655    1.956821   -0.090988   -0.063808    0.006076
   13.400000    2.696676    2.358052    2.467054    0.081446    0.060099   -0.190696
   13.500000    2.236441    2.287555    2.222895    0.027833   -0.056143   -0.036479
   14.000000    2.615239    2.381804    2.356770    0.078530   -0.005426    0.004085
   14.500000    2.319552    2.486928    2.551562   -0.184557   -0.052432   -0.001607
   15.000000    2.132075    2.350788    2.201991    0.210420   -0.271675   -0.161785
   15.500000    2.110429    2.248982    2.528469    0.015324   -0.000276    0.029318
   16.000000    1.895077    1.839443    1.835850   -0.007639    0.225021   -0.047668
   16.500000    1.419105    1.391300    1.451745    0.006316    0.023732   -0.061681
   17.000000    1.184617    1.231214    1.177829   -0.005406    0.052373    0.004286
   17.500000    1.125478    1.076504    1.243077    0.012963   -0.010125   -0.014906
   18.000000    1.124095    1.165253    1.012223   -0.016529    0.061254    0.026220
   18.500000    0.939560    0.948236    0.916107   -0.036940   -0.045792    0.007946
   19.000000    0.794529    0.760774    0.793855   -0.017672    0.010120    0.004766
   19.500000    0.725003    0.772065    0.715718   -0.017344    0.010505   -0.001183
   20.000000    0.704566    0.709754    0.716297   -0.027728    0.009734    0.024323
   20.500000    0.628174    0.634078    0.635014    0.033295   -0.006339   -0.001018
   21.000000    0.590238    0.618852    0.579012   -0.001591    0.047767    0.022721
   21.500000    0.588074    0.590287    0.631287   -0.005493    0.039288   -0.004277
   22.000000    0.561553    0.625524    0.578725   -0.001152    0.046334    0.005994
   22.500000    0.489356    0.530517    0.557786    0.003903    0.043055    0.052511
   23.000000    0.435509    0.429858    0.375564    0.020357    0.005886   -0.004710
   23.500000    0.347123    0.369525    0.347078    0.002246    0.026137    0.019936
   24.000000    0.323866    0.352413    0.327800   -0.003662    0.010089    0.010982
```

Every transition under 30 eV was moved up by the 0.917 eV that brings the gap to HSE06's, with its dipole kept, and ε₁ was found again. That takes the mean static permittivity from 3.21 to 3.01, with principal values from 2.93 to 3.07.

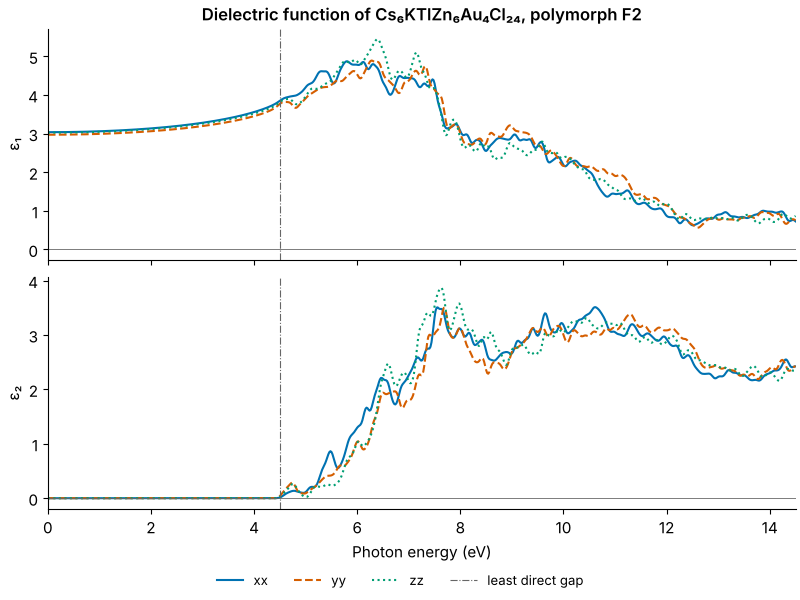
The real (top) and imaginary (bottom) diagonal parts of the dielectric tensor from independent transitions in r²SCAN+rVV10, moved up by 0.92 eV to HSE06's gap, smoothed by 0.05 eV.

The table gives the tensor that results, in the axes above, each value as a mean over 0.02 eV. The complex index is n + ik = √ε, the absorption coefficient is α = 4πk/λ, and the reflectance face on is |(√ε − 1)/(√ε + 1)|². In the table n, k and α are those of the mean of the tensor's diagonal, and R is the mean over its three principal polarisations.

| Energy (eV) | ε₁ xx | ε₁ yy | ε₁ zz | ε₁ xy | ε₁ xz | ε₁ yz | ε₂ xx | ε₂ yy | ε₂ zz | ε₂ xy | ε₂ xz | ε₂ yz | n | k | α (1/µm) | R (%) |
| --- | --- | --- | --- | --- | --- | --- | --- | --- | --- | --- | --- | --- | --- | --- | --- | --- |
| 0.0 | 3.04 | 2.97 | 3.02 | 0.00 | -0.02 | -0.05 | 0.00 | 0.00 | 0.00 | 0.00 | 0.00 | 0.00 | 1.735 | 0.000 | 0.00 | 7.2 |
| 0.5 | 3.04 | 2.98 | 3.03 | 0.00 | -0.02 | -0.06 | 0.00 | 0.00 | 0.00 | 0.00 | 0.00 | 0.00 | 1.737 | 0.000 | 0.00 | 7.2 |
| 1.0 | 3.06 | 2.99 | 3.05 | 0.00 | -0.02 | -0.06 | 0.00 | 0.00 | 0.00 | 0.00 | 0.00 | 0.00 | 1.742 | 0.000 | 0.00 | 7.3 |
| 1.5 | 3.09 | 3.02 | 3.08 | 0.00 | -0.03 | -0.06 | 0.00 | 0.00 | 0.00 | 0.00 | 0.00 | 0.00 | 1.750 | 0.000 | 0.00 | 7.4 |
| 2.0 | 3.14 | 3.06 | 3.12 | -0.01 | -0.03 | -0.06 | 0.00 | 0.00 | 0.00 | 0.00 | 0.00 | 0.00 | 1.762 | 0.000 | 0.00 | 7.6 |
| 2.5 | 3.20 | 3.12 | 3.18 | -0.01 | -0.03 | -0.07 | 0.00 | 0.00 | 0.00 | 0.00 | 0.00 | 0.00 | 1.779 | 0.000 | 0.00 | 7.9 |
| 3.0 | 3.28 | 3.20 | 3.26 | -0.01 | -0.03 | -0.07 | 0.00 | 0.00 | 0.00 | 0.00 | 0.00 | 0.00 | 1.801 | 0.000 | 0.00 | 8.2 |
| 3.5 | 3.40 | 3.30 | 3.37 | -0.01 | -0.03 | -0.08 | 0.00 | 0.00 | 0.00 | 0.00 | 0.00 | 0.00 | 1.831 | 0.000 | 0.00 | 8.6 |
| 3.6 | 3.42 | 3.33 | 3.39 | -0.01 | -0.03 | -0.09 | 0.00 | 0.00 | 0.00 | 0.00 | 0.00 | 0.00 | 1.839 | 0.000 | 0.00 | 8.7 |
| 3.7 | 3.45 | 3.35 | 3.42 | -0.01 | -0.03 | -0.09 | 0.00 | 0.00 | 0.00 | 0.00 | 0.00 | 0.00 | 1.846 | 0.000 | 0.00 | 8.8 |
| 3.8 | 3.49 | 3.38 | 3.45 | -0.01 | -0.03 | -0.09 | 0.00 | 0.00 | 0.00 | 0.00 | 0.00 | 0.00 | 1.855 | 0.000 | 0.00 | 9.0 |
| 3.9 | 3.52 | 3.42 | 3.48 | -0.02 | -0.03 | -0.10 | 0.00 | 0.00 | 0.00 | 0.00 | 0.00 | 0.00 | 1.864 | 0.000 | 0.00 | 9.1 |
| 4.0 | 3.56 | 3.45 | 3.52 | -0.02 | -0.03 | -0.10 | 0.00 | 0.00 | 0.00 | 0.00 | 0.00 | 0.00 | 1.873 | 0.000 | 0.00 | 9.2 |
| 4.1 | 3.60 | 3.49 | 3.56 | -0.02 | -0.03 | -0.11 | 0.00 | 0.00 | 0.00 | 0.00 | 0.00 | 0.00 | 1.884 | 0.000 | 0.00 | 9.4 |
| 4.2 | 3.65 | 3.54 | 3.60 | -0.02 | -0.03 | -0.12 | 0.00 | 0.00 | 0.00 | 0.00 | 0.00 | 0.00 | 1.896 | 0.000 | 0.00 | 9.6 |
| 4.3 | 3.70 | 3.59 | 3.65 | -0.03 | -0.02 | -0.13 | 0.00 | 0.00 | 0.00 | 0.00 | 0.00 | 0.00 | 1.910 | 0.000 | 0.00 | 9.8 |
| 4.4 | 3.76 | 3.66 | 3.72 | -0.04 | -0.01 | -0.16 | 0.00 | 0.00 | 0.00 | 0.00 | 0.00 | 0.00 | 1.926 | 0.000 | 0.00 | 10.0 |
| 4.5 | 3.85 | 3.78 | 3.82 | -0.07 | 0.02 | -0.22 | 0.00 | 0.00 | 0.00 | 0.00 | 0.00 | 0.00 | 1.954 | 0.000 | 0.00 | 10.4 |
| 4.6 | 3.94 | 3.83 | 3.89 | -0.08 | 0.03 | -0.23 | 0.08 | 0.18 | 0.13 | -0.09 | 0.09 | -0.14 | 1.972 | 0.033 | 1.52 | 10.7 |
| 4.7 | 3.96 | 3.83 | 3.92 | -0.01 | -0.02 | -0.18 | 0.11 | 0.21 | 0.19 | -0.11 | 0.12 | -0.18 | 1.977 | 0.043 | 2.06 | 10.8 |
| 4.8 | 3.99 | 3.60 | 3.74 | 0.11 | -0.14 | 0.05 | 0.14 | 0.15 | 0.20 | -0.08 | 0.12 | -0.14 | 1.945 | 0.043 | 2.08 | 10.3 |
| 4.9 | 4.06 | 3.82 | 3.80 | 0.10 | -0.18 | -0.04 | 0.10 | 0.09 | 0.08 | 0.05 | 0.01 | -0.04 | 1.973 | 0.023 | 1.14 | 10.7 |
| 5.0 | 4.19 | 3.91 | 3.96 | 0.03 | -0.12 | -0.08 | 0.08 | 0.06 | 0.00 | 0.06 | -0.01 | -0.01 | 2.006 | 0.012 | 0.60 | 11.2 |
| 5.1 | 4.22 | 3.97 | 4.19 | -0.19 | -0.02 | -0.17 | 0.18 | 0.10 | 0.07 | -0.03 | 0.05 | -0.05 | 2.032 | 0.029 | 1.48 | 11.6 |
| 5.2 | 4.42 | 4.11 | 4.13 | 0.03 | -0.17 | -0.02 | 0.13 | 0.20 | 0.21 | -0.02 | 0.03 | -0.13 | 2.055 | 0.044 | 2.33 | 11.9 |
| 5.3 | 4.66 | 4.19 | 4.21 | -0.01 | -0.16 | -0.07 | 0.53 | 0.34 | 0.19 | 0.04 | 0.03 | -0.06 | 2.089 | 0.085 | 4.54 | 12.5 |
| 5.4 | 4.73 | 4.24 | 4.36 | 0.08 | -0.28 | -0.16 | 0.59 | 0.48 | 0.26 | 0.07 | -0.11 | -0.09 | 2.110 | 0.105 | 5.76 | 12.8 |
| 5.5 | 4.28 | 4.23 | 4.37 | -0.15 | -0.02 | -0.07 | 1.06 | 0.45 | 0.21 | 0.07 | -0.10 | -0.11 | 2.077 | 0.137 | 7.65 | 12.5 |
| 5.6 | 4.34 | 4.40 | 4.57 | 0.00 | -0.14 | -0.04 | 0.45 | 0.51 | 0.27 | -0.03 | 0.07 | -0.08 | 2.108 | 0.097 | 5.50 | 12.8 |
| 5.7 | 4.69 | 4.21 | 4.81 | -0.23 | -0.17 | -0.13 | 0.68 | 0.69 | 0.37 | 0.03 | -0.01 | -0.18 | 2.142 | 0.135 | 7.82 | 13.4 |
| 5.8 | 5.00 | 4.53 | 4.87 | -0.09 | -0.27 | 0.01 | 0.96 | 0.64 | 0.74 | -0.22 | -0.02 | -0.20 | 2.198 | 0.177 | 10.42 | 14.3 |
| 5.9 | 4.77 | 4.66 | 4.83 | -0.13 | -0.27 | 0.12 | 1.17 | 0.77 | 0.74 | -0.07 | -0.25 | -0.12 | 2.190 | 0.204 | 12.17 | 14.3 |
| 6.0 | 4.86 | 4.60 | 4.95 | 0.00 | -0.13 | 0.02 | 1.38 | 1.20 | 1.16 | -0.26 | -0.32 | 0.16 | 2.210 | 0.282 | 17.13 | 14.9 |
| 6.1 | 4.89 | 4.41 | 4.75 | 0.09 | 0.23 | -0.02 | 1.07 | 0.69 | 0.77 | -0.06 | -0.23 | 0.10 | 2.173 | 0.194 | 12.02 | 14.0 |
| 6.2 | 4.47 | 4.74 | 5.03 | 0.09 | 0.00 | -0.18 | 1.93 | 0.94 | 1.15 | 0.12 | -0.22 | 0.06 | 2.201 | 0.305 | 19.14 | 15.0 |
| 6.3 | 5.07 | 4.99 | 5.25 | -0.16 | -0.07 | -0.12 | 1.79 | 1.60 | 1.30 | 0.41 | -0.47 | -0.18 | 2.285 | 0.342 | 21.83 | 16.3 |
| 6.4 | 4.86 | 5.07 | 5.62 | -0.47 | 0.32 | -0.36 | 1.84 | 1.48 | 1.75 | -0.09 | -0.05 | -0.01 | 2.306 | 0.366 | 23.74 | 16.6 |
| 6.5 | 4.27 | 4.48 | 5.15 | -0.14 | 0.22 | -0.28 | 2.09 | 2.25 | 2.29 | -0.49 | 0.47 | -0.37 | 2.210 | 0.501 | 32.98 | 16.2 |
| 6.6 | 3.93 | 4.46 | 4.77 | 0.32 | -0.61 | 0.36 | 2.51 | 2.27 | 3.09 | -0.65 | 0.17 | 0.01 | 2.179 | 0.603 | 40.31 | 17.1 |
| 6.7 | 4.12 | 4.25 | 4.30 | 0.42 | -0.24 | 0.06 | 1.82 | 2.06 | 2.21 | -0.37 | -0.07 | 0.14 | 2.111 | 0.480 | 32.62 | 14.9 |
| 6.8 | 4.63 | 3.82 | 4.64 | 0.42 | -0.34 | -0.34 | 1.74 | 1.99 | 2.06 | -0.03 | -0.20 | 0.03 | 2.137 | 0.452 | 31.15 | 14.9 |
| 6.9 | 4.32 | 4.45 | 4.52 | 0.38 | 0.02 | 0.05 | 1.84 | 1.48 | 1.98 | 0.15 | -0.19 | -0.30 | 2.145 | 0.411 | 28.73 | 14.7 |
| 7.0 | 4.45 | 4.22 | 4.49 | 0.21 | -0.14 | -0.08 | 2.21 | 1.71 | 2.05 | 0.19 | -0.10 | 0.08 | 2.145 | 0.464 | 32.90 | 15.1 |
| 7.1 | 4.61 | 4.54 | 4.96 | 0.15 | -0.16 | 0.20 | 2.29 | 1.76 | 2.10 | 0.29 | -0.08 | -0.16 | 2.218 | 0.462 | 33.25 | 16.1 |
| 7.2 | 4.09 | 4.42 | 4.91 | -0.14 | 0.09 | -0.16 | 3.02 | 2.97 | 4.05 | -0.43 | -0.85 | 1.00 | 2.243 | 0.746 | 54.46 | 19.1 |
| 7.3 | 4.54 | 4.96 | 4.85 | 0.14 | 0.28 | -0.15 | 2.56 | 2.10 | 2.93 | 0.04 | 0.11 | 0.26 | 2.257 | 0.561 | 41.51 | 17.4 |
| 7.4 | 3.98 | 4.01 | 4.02 | 0.12 | -0.26 | -0.47 | 2.63 | 3.23 | 3.34 | -0.25 | -0.09 | 0.09 | 2.127 | 0.721 | 54.05 | 17.4 |
| 7.5 | 4.82 | 4.27 | 4.40 | 0.26 | -0.18 | -0.30 | 3.77 | 3.12 | 3.45 | 0.03 | -0.37 | -0.04 | 2.254 | 0.765 | 58.16 | 19.3 |
| 7.6 | 3.74 | 4.07 | 3.73 | -0.15 | 0.41 | -0.35 | 3.16 | 3.00 | 3.58 | 0.22 | -0.20 | -0.41 | 2.107 | 0.770 | 59.30 | 17.8 |
| 7.7 | 2.91 | 3.33 | 2.66 | -0.18 | 0.06 | -0.01 | 3.24 | 3.72 | 3.79 | 0.19 | -0.07 | -0.11 | 1.951 | 0.918 | 71.66 | 18.3 |
| 7.8 | 3.24 | 3.34 | 3.36 | -0.14 | -0.04 | -0.15 | 3.15 | 2.88 | 3.02 | -0.02 | -0.14 | -0.18 | 1.974 | 0.764 | 60.39 | 16.2 |
| 7.9 | 3.27 | 3.31 | 3.42 | -0.05 | -0.06 | -0.27 | 2.93 | 2.87 | 3.24 | 0.02 | 0.14 | -0.33 | 1.978 | 0.761 | 60.95 | 16.2 |
| 8.0 | 3.06 | 3.11 | 2.76 | 0.32 | -0.20 | -0.19 | 3.03 | 3.24 | 3.49 | -0.32 | -0.30 | -0.49 | 1.921 | 0.847 | 68.65 | 16.9 |
| 8.1 | 3.10 | 2.76 | 2.63 | 0.34 | -0.11 | -0.01 | 2.80 | 2.83 | 3.05 | 0.10 | -0.13 | -0.14 | 1.854 | 0.779 | 63.99 | 15.3 |
| 8.2 | 2.59 | 2.69 | 2.64 | 0.04 | 0.08 | -0.13 | 3.16 | 2.78 | 3.25 | 0.27 | -0.22 | -0.66 | 1.829 | 0.838 | 69.64 | 15.9 |
| 8.3 | 3.00 | 2.85 | 2.39 | -0.23 | -0.15 | 0.33 | 2.84 | 2.60 | 2.99 | 0.02 | -0.30 | -0.14 | 1.827 | 0.769 | 64.69 | 15.0 |
| 8.4 | 3.00 | 3.05 | 3.08 | -0.10 | 0.10 | -0.13 | 2.89 | 2.53 | 2.68 | 0.12 | -0.28 | -0.25 | 1.885 | 0.717 | 61.02 | 14.7 |
| 8.5 | 2.32 | 2.44 | 2.45 | 0.08 | 0.05 | 0.34 | 2.62 | 2.26 | 2.65 | -0.11 | -0.30 | -0.10 | 1.713 | 0.732 | 63.05 | 13.3 |
| 8.6 | 2.72 | 3.04 | 2.44 | 0.09 | 0.17 | 0.03 | 2.68 | 2.64 | 3.48 | 0.18 | -0.52 | -0.31 | 1.836 | 0.799 | 69.61 | 15.5 |
| 8.7 | 2.97 | 2.90 | 2.34 | -0.12 | 0.23 | 0.04 | 2.58 | 2.32 | 2.54 | -0.13 | -0.15 | -0.04 | 1.793 | 0.691 | 60.97 | 13.5 |
| 8.8 | 2.93 | 2.86 | 2.35 | 0.17 | 0.35 | 0.10 | 2.80 | 2.43 | 2.68 | 0.03 | -0.19 | -0.13 | 1.803 | 0.731 | 65.18 | 14.2 |
| 8.9 | 2.83 | 3.19 | 2.56 | 0.07 | 0.14 | -0.05 | 2.79 | 2.48 | 2.22 | -0.08 | 0.04 | -0.12 | 1.824 | 0.684 | 61.74 | 13.6 |
| 9.0 | 2.78 | 3.35 | 2.65 | 0.12 | 0.18 | 0.02 | 2.50 | 2.77 | 2.84 | 0.12 | -0.29 | -0.13 | 1.858 | 0.726 | 66.26 | 14.6 |
| 9.1 | 2.93 | 3.20 | 2.68 | 0.14 | 0.23 | -0.04 | 3.09 | 2.77 | 2.86 | -0.06 | -0.12 | -0.19 | 1.879 | 0.773 | 71.34 | 15.5 |
| 9.2 | 2.89 | 3.03 | 2.68 | 0.14 | 0.11 | -0.01 | 2.66 | 2.76 | 2.85 | 0.12 | -0.26 | -0.42 | 1.850 | 0.746 | 69.52 | 14.7 |
| 9.3 | 2.71 | 3.05 | 2.39 | -0.02 | 0.29 | 0.21 | 2.91 | 2.97 | 2.71 | 0.08 | -0.25 | -0.36 | 1.825 | 0.784 | 73.94 | 15.2 |
| 9.4 | 2.79 | 2.90 | 2.68 | 0.03 | 0.36 | 0.20 | 3.45 | 3.32 | 2.55 | 0.13 | 0.05 | -0.31 | 1.867 | 0.833 | 79.38 | 16.2 |
| 9.5 | 2.70 | 2.65 | 2.44 | 0.04 | 0.35 | 0.32 | 2.84 | 2.89 | 2.64 | 0.14 | -0.17 | -0.40 | 1.790 | 0.779 | 74.99 | 14.9 |
| 9.6 | 2.99 | 2.61 | 3.14 | 0.08 | 0.43 | 0.27 | 3.16 | 3.27 | 2.96 | 0.25 | 0.02 | -0.24 | 1.896 | 0.826 | 80.35 | 16.5 |
| 9.7 | 2.03 | 2.50 | 2.45 | -0.06 | 0.33 | 0.33 | 3.10 | 2.90 | 2.69 | -0.02 | -0.08 | -0.11 | 1.738 | 0.834 | 82.03 | 15.4 |
| 9.8 | 2.26 | 2.44 | 2.32 | 0.02 | 0.25 | 0.23 | 3.13 | 3.39 | 2.99 | 0.10 | 0.30 | -0.10 | 1.772 | 0.895 | 88.86 | 16.4 |
| 9.9 | 2.48 | 2.30 | 2.47 | 0.03 | 0.23 | -0.03 | 2.99 | 3.23 | 3.36 | 0.07 | 0.21 | -0.12 | 1.792 | 0.891 | 89.37 | 16.5 |
| 10.0 | 2.25 | 2.08 | 2.51 | -0.31 | 0.25 | 0.29 | 3.18 | 2.96 | 3.05 | 0.09 | -0.03 | -0.20 | 1.745 | 0.877 | 88.90 | 16.2 |
| 10.1 | 2.45 | 2.46 | 2.44 | -0.04 | 0.13 | 0.20 | 2.96 | 2.80 | 3.24 | 0.08 | 0.19 | -0.02 | 1.778 | 0.844 | 86.37 | 15.6 |
| 10.2 | 2.32 | 2.22 | 2.10 | 0.01 | 0.18 | 0.17 | 3.03 | 3.18 | 3.22 | 0.22 | 0.03 | -0.14 | 1.740 | 0.903 | 93.39 | 16.4 |
| 10.3 | 2.22 | 2.15 | 2.14 | -0.08 | 0.13 | 0.37 | 3.38 | 3.14 | 3.35 | -0.14 | 0.23 | 0.00 | 1.748 | 0.941 | 98.19 | 17.2 |
| 10.4 | 2.29 | 2.32 | 2.21 | -0.02 | 0.10 | 0.32 | 3.51 | 2.98 | 3.25 | 0.09 | 0.11 | -0.10 | 1.766 | 0.919 | 96.84 | 16.9 |
| 10.5 | 1.94 | 2.16 | 1.68 | -0.15 | -0.17 | 0.34 | 3.43 | 2.81 | 3.15 | 0.02 | 0.26 | 0.04 | 1.673 | 0.935 | 99.49 | 16.7 |
| 10.6 | 1.76 | 1.99 | 1.71 | -0.04 | -0.01 | 0.24 | 3.75 | 3.04 | 3.19 | 0.00 | 0.16 | 0.11 | 1.675 | 0.993 | 106.71 | 17.7 |
| 10.7 | 1.60 | 2.05 | 1.93 | -0.03 | 0.07 | 0.09 | 3.60 | 2.98 | 3.23 | -0.14 | 0.10 | 0.15 | 1.677 | 0.975 | 105.74 | 17.4 |
| 10.8 | 1.40 | 2.22 | 1.87 | 0.04 | 0.02 | 0.19 | 3.37 | 3.26 | 3.26 | -0.04 | 0.07 | 0.15 | 1.674 | 0.985 | 107.82 | 17.7 |
| 10.9 | 1.35 | 1.98 | 1.59 | -0.11 | 0.10 | 0.02 | 2.96 | 2.93 | 3.14 | 0.01 | 0.14 | -0.02 | 1.592 | 0.946 | 104.49 | 16.5 |
| 11.0 | 1.30 | 1.71 | 1.41 | -0.05 | 0.01 | 0.22 | 3.09 | 3.13 | 3.18 | -0.11 | 0.18 | 0.13 | 1.571 | 0.997 | 111.14 | 17.4 |
| 11.1 | 1.47 | 1.94 | 1.48 | 0.05 | -0.03 | 0.12 | 2.91 | 3.13 | 3.28 | -0.06 | 0.11 | 0.05 | 1.603 | 0.969 | 109.05 | 16.9 |
| 11.2 | 1.48 | 1.88 | 1.31 | -0.01 | -0.07 | 0.00 | 2.97 | 3.48 | 2.99 | 0.07 | 0.04 | 0.29 | 1.592 | 0.989 | 112.21 | 17.2 |
| 11.3 | 1.46 | 1.74 | 1.44 | 0.04 | 0.08 | 0.10 | 3.31 | 3.45 | 2.86 | -0.01 | 0.11 | 0.10 | 1.598 | 1.003 | 114.92 | 17.6 |
| 11.4 | 1.15 | 1.48 | 1.20 | -0.01 | -0.05 | -0.02 | 3.20 | 3.30 | 3.00 | 0.11 | 0.06 | 0.03 | 1.532 | 1.033 | 119.34 | 18.1 |
| 11.5 | 1.12 | 1.48 | 1.39 | -0.14 | 0.10 | 0.08 | 2.99 | 3.13 | 2.89 | -0.01 | -0.12 | 0.06 | 1.519 | 0.988 | 115.15 | 17.1 |
| 11.6 | 1.22 | 1.27 | 1.34 | -0.03 | -0.03 | 0.02 | 3.01 | 3.12 | 3.03 | -0.16 | 0.06 | 0.12 | 1.514 | 1.008 | 118.50 | 17.4 |
| 11.7 | 1.01 | 1.31 | 1.26 | -0.02 | 0.13 | 0.06 | 2.92 | 3.06 | 2.72 | 0.16 | 0.10 | 0.13 | 1.471 | 0.985 | 116.82 | 16.9 |
| 11.8 | 1.02 | 1.41 | 1.19 | 0.00 | -0.10 | -0.03 | 2.90 | 3.16 | 2.98 | -0.04 | 0.11 | -0.08 | 1.492 | 1.010 | 120.83 | 17.5 |
| 11.9 | 1.11 | 1.07 | 1.17 | -0.16 | -0.12 | -0.13 | 2.78 | 3.09 | 2.73 | -0.09 | 0.00 | 0.05 | 1.449 | 0.989 | 119.33 | 17.0 |
| 12.0 | 0.80 | 1.13 | 1.13 | -0.01 | -0.22 | 0.04 | 2.82 | 3.09 | 2.81 | -0.02 | -0.10 | -0.17 | 1.431 | 1.015 | 123.41 | 17.6 |
| 12.1 | 0.81 | 1.15 | 1.09 | -0.13 | 0.05 | 0.07 | 2.84 | 3.27 | 3.11 | -0.09 | 0.10 | 0.00 | 1.459 | 1.053 | 129.17 | 18.5 |
| 12.2 | 0.86 | 0.93 | 0.93 | -0.06 | 0.00 | 0.19 | 2.89 | 2.94 | 2.95 | -0.11 | 0.00 | 0.01 | 1.408 | 1.039 | 128.42 | 18.1 |
| 12.3 | 0.75 | 0.83 | 0.85 | 0.15 | -0.09 | 0.04 | 2.47 | 2.86 | 2.54 | -0.03 | 0.11 | 0.02 | 1.333 | 0.983 | 122.57 | 16.8 |
| 12.4 | 0.76 | 0.69 | 0.93 | -0.03 | -0.08 | 0.00 | 2.73 | 3.05 | 2.88 | 0.00 | -0.01 | 0.03 | 1.376 | 1.048 | 131.76 | 18.4 |
| 12.5 | 0.55 | 0.69 | 0.76 | 0.05 | -0.01 | 0.09 | 2.50 | 2.87 | 2.76 | -0.07 | -0.08 | -0.04 | 1.315 | 1.030 | 130.48 | 18.1 |
| 12.6 | 0.63 | 0.50 | 0.82 | 0.02 | -0.08 | 0.07 | 2.34 | 2.67 | 2.50 | -0.09 | 0.09 | -0.06 | 1.272 | 0.984 | 125.61 | 17.0 |
| 12.7 | 0.84 | 0.66 | 0.80 | 0.00 | -0.13 | -0.01 | 2.20 | 2.37 | 2.34 | -0.11 | 0.02 | 0.02 | 1.264 | 0.911 | 117.26 | 15.1 |
| 12.8 | 0.82 | 0.76 | 0.78 | 0.08 | -0.06 | -0.05 | 2.26 | 2.34 | 2.42 | 0.01 | -0.15 | -0.07 | 1.276 | 0.917 | 118.94 | 15.2 |
| 12.9 | 0.73 | 0.84 | 0.89 | 0.09 | -0.07 | 0.15 | 2.31 | 2.45 | 2.51 | 0.01 | -0.09 | 0.02 | 1.300 | 0.932 | 121.86 | 15.6 |
| 13.0 | 0.96 | 0.67 | 0.82 | -0.04 | 0.09 | 0.02 | 2.42 | 2.59 | 2.43 | -0.01 | 0.04 | 0.00 | 1.308 | 0.947 | 124.84 | 16.0 |
| 13.1 | 0.85 | 0.80 | 0.84 | 0.05 | 0.10 | 0.02 | 2.30 | 2.45 | 2.43 | 0.12 | -0.11 | -0.01 | 1.296 | 0.923 | 122.51 | 15.3 |
| 13.2 | 0.85 | 0.79 | 0.73 | -0.05 | 0.04 | 0.24 | 2.49 | 2.33 | 2.25 | -0.06 | 0.03 | -0.02 | 1.281 | 0.920 | 123.15 | 15.4 |
| 13.3 | 0.89 | 0.81 | 0.79 | -0.06 | 0.10 | 0.10 | 2.27 | 2.33 | 2.33 | 0.11 | 0.04 | 0.14 | 1.281 | 0.901 | 121.49 | 14.9 |
| 13.4 | 0.73 | 0.64 | 0.71 | -0.03 | 0.02 | -0.03 | 2.33 | 2.30 | 2.35 | 0.12 | 0.07 | 0.12 | 1.250 | 0.931 | 126.42 | 15.7 |
| 13.5 | 0.87 | 0.76 | 0.89 | -0.05 | 0.06 | -0.05 | 2.29 | 2.47 | 2.29 | 0.02 | -0.01 | 0.08 | 1.291 | 0.909 | 124.41 | 15.0 |
| 13.6 | 0.85 | 0.94 | 0.89 | -0.03 | 0.02 | 0.05 | 2.18 | 2.22 | 2.30 | 0.08 | 0.04 | 0.03 | 1.284 | 0.870 | 119.89 | 14.0 |
| 13.7 | 0.99 | 0.75 | 0.68 | -0.02 | 0.00 | 0.12 | 2.16 | 2.28 | 2.44 | 0.00 | 0.11 | 0.05 | 1.272 | 0.902 | 125.24 | 14.9 |
| 13.8 | 0.99 | 1.00 | 0.66 | -0.12 | -0.02 | 0.02 | 2.07 | 2.14 | 2.23 | 0.04 | 0.02 | 0.04 | 1.266 | 0.849 | 118.68 | 13.6 |
| 13.9 | 0.94 | 0.92 | 0.78 | -0.11 | 0.00 | -0.01 | 2.25 | 2.44 | 2.33 | -0.11 | -0.04 | 0.09 | 1.299 | 0.900 | 126.78 | 14.8 |
| 14.0 | 0.92 | 0.93 | 0.83 | -0.04 | -0.04 | -0.05 | 2.36 | 2.54 | 2.45 | -0.17 | 0.02 | 0.04 | 1.322 | 0.926 | 131.39 | 15.4 |
| 14.1 | 0.89 | 0.73 | 0.75 | -0.03 | 0.02 | 0.03 | 2.40 | 2.31 | 2.19 | -0.05 | 0.07 | 0.04 | 1.269 | 0.906 | 129.45 | 15.0 |
| 14.2 | 0.79 | 0.95 | 0.79 | 0.09 | 0.04 | 0.01 | 2.43 | 2.63 | 2.05 | -0.17 | -0.10 | -0.06 | 1.295 | 0.915 | 131.67 | 15.1 |
| 14.3 | 0.89 | 0.57 | 0.92 | 0.03 | 0.05 | 0.07 | 2.57 | 2.64 | 2.41 | 0.10 | -0.07 | 0.00 | 1.314 | 0.967 | 140.19 | 16.5 |
| 14.4 | 0.70 | 0.79 | 0.72 | 0.02 | -0.02 | -0.05 | 2.38 | 2.32 | 2.38 | 0.03 | 0.02 | -0.05 | 1.266 | 0.931 | 135.93 | 15.6 |
| 14.5 | 0.66 | 0.72 | 0.89 | -0.03 | 0.14 | 0.09 | 2.39 | 2.41 | 2.35 | -0.04 | 0.09 | -0.18 | 1.276 | 0.933 | 137.13 | 15.7 |
| 15.0 | 0.53 | 0.54 | 0.46 | -0.05 | 0.04 | 0.07 | 2.55 | 2.37 | 2.30 | -0.05 | 0.08 | 0.03 | 1.219 | 0.988 | 150.17 | 17.4 |
| 15.5 | 0.34 | 0.43 | 0.40 | 0.09 | -0.10 | 0.14 | 2.50 | 2.45 | 2.26 | 0.07 | 0.22 | 0.08 | 1.188 | 1.011 | 158.82 | 18.2 |
| 16.0 | 0.14 | 0.21 | 0.14 | -0.01 | -0.16 | 0.01 | 2.24 | 2.56 | 2.31 | 0.00 | -0.15 | 0.01 | 1.127 | 1.052 | 170.66 | 20.1 |
| 16.5 | -0.23 | -0.34 | -0.33 | 0.01 | -0.04 | 0.01 | 1.94 | 2.14 | 1.94 | -0.04 | 0.01 | 0.06 | 0.929 | 1.079 | 180.51 | 24.0 |
| 17.0 | -0.21 | -0.34 | -0.41 | 0.05 | 0.03 | -0.01 | 1.94 | 1.98 | 2.02 | 0.01 | 0.06 | 0.16 | 0.918 | 1.078 | 185.82 | 24.2 |
| 17.5 | -0.50 | -0.49 | -0.56 | -0.08 | 0.01 | -0.01 | 1.49 | 1.41 | 1.41 | 0.11 | -0.05 | -0.02 | 0.711 | 1.011 | 179.27 | 28.0 |
| 18.0 | -0.35 | -0.39 | -0.29 | 0.02 | -0.03 | -0.03 | 1.20 | 1.25 | 1.24 | -0.04 | -0.05 | -0.04 | 0.684 | 0.900 | 164.17 | 25.0 |
| 18.5 | -0.21 | -0.21 | -0.20 | -0.02 | 0.03 | -0.02 | 1.05 | 1.03 | 1.02 | -0.01 | 0.00 | 0.02 | 0.650 | 0.795 | 148.98 | 22.5 |
| 19.0 | -0.15 | -0.16 | -0.15 | -0.01 | 0.03 | -0.02 | 0.94 | 0.93 | 1.04 | 0.00 | 0.04 | -0.08 | 0.642 | 0.754 | 145.15 | 21.4 |
| 19.5 | -0.15 | -0.17 | -0.13 | -0.01 | 0.02 | 0.01 | 0.94 | 0.87 | 0.87 | 0.00 | -0.03 | 0.00 | 0.615 | 0.727 | 143.61 | 21.6 |
| 20.0 | -0.08 | -0.05 | -0.10 | 0.02 | 0.00 | 0.05 | 0.81 | 0.83 | 0.87 | -0.02 | 0.02 | 0.05 | 0.618 | 0.677 | 137.32 | 19.7 |
| 20.5 | -0.05 | -0.05 | -0.09 | -0.01 | 0.02 | 0.01 | 0.73 | 0.69 | 0.72 | -0.02 | -0.02 | 0.02 | 0.571 | 0.623 | 129.42 | 20.0 |
| 21.0 | 0.00 | 0.03 | 0.01 | -0.01 | -0.02 | 0.03 | 0.72 | 0.67 | 0.67 | 0.01 | -0.03 | 0.04 | 0.594 | 0.580 | 123.44 | 17.5 |
| 21.5 | 0.04 | 0.10 | 0.04 | -0.02 | 0.02 | 0.02 | 0.63 | 0.64 | 0.63 | -0.01 | 0.01 | 0.04 | 0.592 | 0.536 | 116.91 | 16.2 |
| 22.0 | 0.10 | 0.17 | 0.13 | -0.01 | 0.00 | 0.02 | 0.62 | 0.66 | 0.60 | -0.04 | 0.02 | 0.01 | 0.621 | 0.502 | 111.97 | 13.8 |
| 22.5 | 0.12 | 0.14 | 0.03 | 0.01 | 0.00 | -0.03 | 0.62 | 0.59 | 0.67 | 0.00 | 0.01 | 0.02 | 0.604 | 0.518 | 118.11 | 15.0 |
| 23.0 | 0.16 | 0.06 | 0.02 | 0.05 | -0.02 | 0.00 | 0.59 | 0.72 | 0.53 | 0.00 | 0.02 | 0.02 | 0.591 | 0.518 | 120.80 | 15.8 |
| 23.5 | 0.10 | 0.08 | 0.11 | 0.00 | -0.01 | 0.01 | 0.50 | 0.51 | 0.47 | 0.01 | 0.01 | 0.03 | 0.547 | 0.452 | 107.56 | 15.8 |
| 24.0 | 0.10 | 0.12 | 0.14 | -0.01 | 0.01 | -0.01 | 0.42 | 0.44 | 0.42 | 0.03 | 0.02 | 0.02 | 0.531 | 0.403 | 98.13 | 15.3 |
| 24.5 | 0.17 | 0.15 | 0.17 | -0.01 | 0.00 | 0.00 | 0.38 | 0.38 | 0.38 | 0.01 | -0.01 | 0.02 | 0.538 | 0.351 | 87.23 | 13.5 |
| 25.0 | 0.20 | 0.20 | 0.20 | -0.01 | -0.01 | 0.00 | 0.33 | 0.37 | 0.32 | 0.01 | 0.01 | 0.01 | 0.546 | 0.315 | 79.70 | 12.2 |

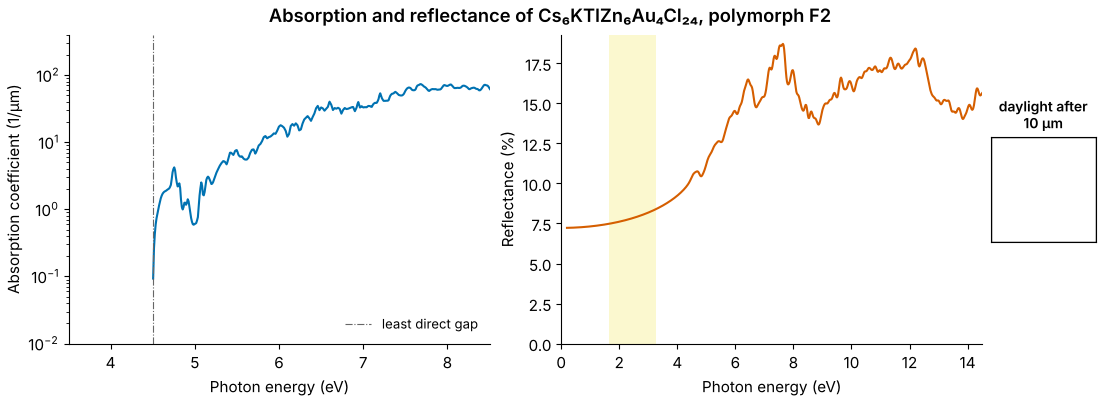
The absorption coefficient of the mean permittivity (left), and the reflectance face on as a mean over polarisations, smoothed by 0.05 eV (middle), moved up by 0.92 eV to HSE06's gap. Yellow marks the visible range. The square is the colour of daylight after 10 µm of the crystal, with no loss to reflection.

Daylight that has passed 10 µm of the crystal has the CIELAB coordinates L* 100, a* 0, b* 0, which is colourless. With no shift it has L* 100, a* 0, b* 0, which is colourless. Daylight and the eye are the CIE's standards, D65 and the observer of 1931.

These are the most prominent peaks of the mean ε₂ between bands below 15 eV, after smoothing by 0.1 eV. The shares are those of the transitions within 0.25 eV of each, by the shells on which they start and end.

| Energy (eV) | ε₂ | Largest shares |
| --- | --- | --- |
| 7.62 | 3.42 | Cl p → Cl p 12% and Cl p → Zn s 11% |
| 10.56 | 3.22 | Cl p → Cs d 21% and Au d → Cs d 12% |

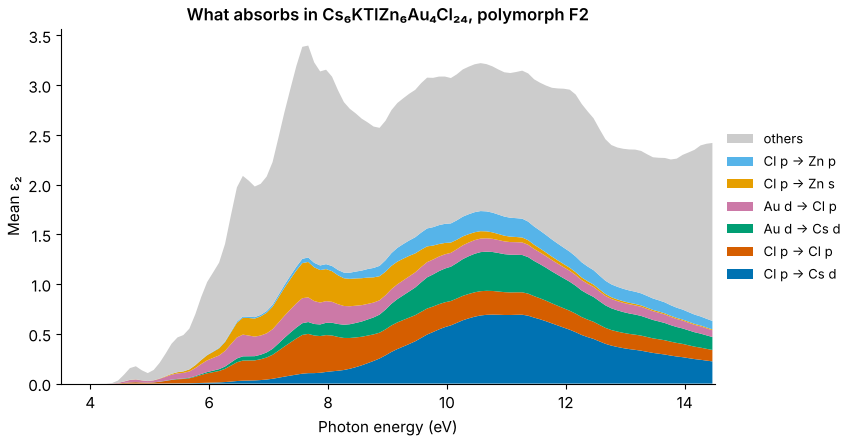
The mean ε₂, moved up by 0.92 eV to HSE06's gap, smoothed by 0.1 eV and split by the shells on which its transitions start and end. The shares are those at the coarser mesh's points, by the states' weights in the atoms' spheres.

#### Energy loss and films

A fast electron loses energy in proportion to −Im(1/ε), which peaks at a plasmon, where ε₁ passes through zero. A peak at which ε₁ stays far from zero comes from transitions between bands, and the main plasmon can lie above the range shown. Local fields, which are left out, move such peaks, and transitions above 30 eV count here only by their static part. The curve is highest near the end of its range, and isn't reliable there, since local fields can damp such a rise strongly and the calculated bands are running out.

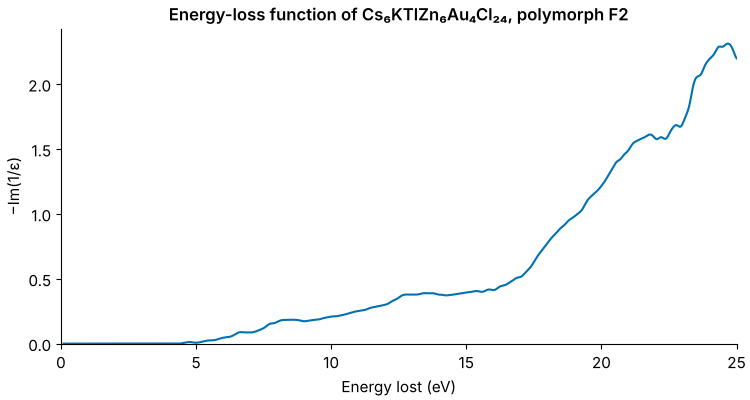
The loss function of the mean permittivity, as fast electrons would see it at small angles, moved up by 0.92 eV to HSE06's gap, smoothed by 0.1 eV.

A free-standing film of thickness d passes the share |(1 − r²) e^(iδ) / (1 − r² e^(2iδ))|² of the light, with r = (√ε − 1)/(√ε + 1) and δ = 2π √ε d/λ. The table gives it in %, for the mean permittivity.

| Wavelength (nm) | 50 nm | 200 nm | 1000 nm |
| --- | --- | --- | --- |
| 193 | 17.6 | 0.3 | 0.0 |
| 248 | 82.2 | 70.3 | 45.5 |
| 355 | 70.8 | 98.4 | 77.6 |
| 405 | 72.5 | 86.5 | 97.1 |
| 486 | 76.3 | 73.1 | 78.5 |
| 589 | 81.0 | 89.1 | 100.0 |
| 656 | 83.5 | 98.2 | 77.4 |
| 1064 | 92.3 | 78.9 | 83.2 |
| 1550 | 96.1 | 75.2 | 86.0 |
| 2500 | 98.4 | 83.5 | 77.0 |

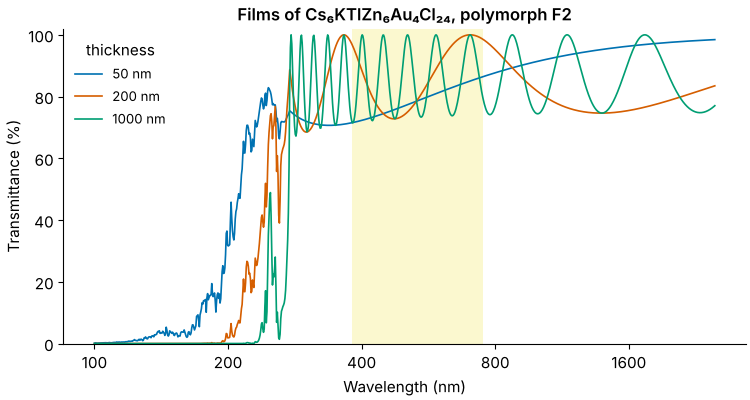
The transmittance of free-standing films of fine grains, with their interference fringes, moved up by 0.92 eV to HSE06's gap. Yellow marks the visible range.

#### Refractive index

Under the gap the principal indices are the roots of the tensor's eigenvalues, and the birefringence is the greatest less the least. The lattice's part, which lowers the index in the infrared, is left out.

| Wavelength (nm) | Least | Middle | Greatest | Mean | Birefringence |
| --- | --- | --- | --- | --- | --- |
| 355 | 1.800 | 1.840 | 1.852 | 1.831 | 0.053 |
| 405 | 1.776 | 1.812 | 1.825 | 1.804 | 0.049 |
| 486 | 1.755 | 1.788 | 1.800 | 1.781 | 0.045 |
| 589 | 1.741 | 1.771 | 1.784 | 1.765 | 0.043 |
| 656 | 1.735 | 1.765 | 1.777 | 1.759 | 0.042 |
| 1064 | 1.721 | 1.749 | 1.761 | 1.744 | 0.040 |
| 1550 | 1.717 | 1.745 | 1.756 | 1.739 | 0.040 |
| 2500 | 1.714 | 1.742 | 1.754 | 1.737 | 0.039 |
| 5000 | 1.713 | 1.741 | 1.753 | 1.736 | 0.039 |

The Abbe number is (n₅₈₉ − 1)/(n₄₈₆ − n₆₅₆) = 0.7651/0.02178 = 35. Infrared phonons and excitons, which are missing, would both lower it.

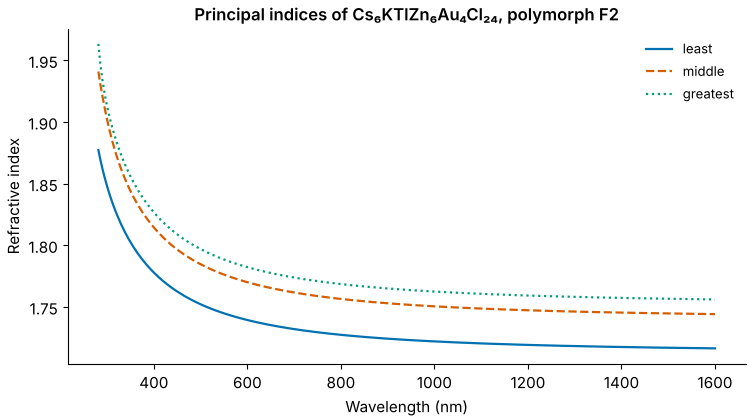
The three principal refractive indices where the crystal doesn't absorb by direct transitions, moved up by 0.92 eV to HSE06's gap. The lattice's part is left out.

Up to 3.38 eV the mean permittivity fits Sellmeier's form n² = 1.7928 + 1.2182 λ²/(λ² − 0.02750), with λ in µm, and misses by 1.3e-04 as a root mean square. From it come the group index, n − λ dn/dλ, and the dispersion of the group velocity, λ³/(2πc²) d²n/dλ². The lattice's part, which turns the dispersion negative in the infrared, is left out.

| Wavelength (nm) | Index | Group index | Dispersion (fs²/mm) |
| --- | --- | --- | --- |
| 405 | 1.805 | 1.968 | 435 |
| 486 | 1.781 | 1.883 | 305 |
| 589 | 1.765 | 1.830 | 223 |
| 656 | 1.759 | 1.810 | 190 |
| 1064 | 1.744 | 1.762 | 104 |
| 1550 | 1.739 | 1.748 | 68 |
| 2500 | 1.737 | 1.740 | 42 |

#### Excitons

The gap is indirect, so this is the exciton between the two band edges, and not the one that light makes directly. The band structure's run gave the edges' curvatures along x, y and z, as inverse masses in units of the free electron's: 0.262, 0.094, 0.105 for holes and 1.344, 0.063, 0.871 for electrons. Their means are 0.154 and 0.759, so the reduced mass is μ = 1/(0.154 + 0.759) = 1.095. With the electronic permittivity ε = 3.01, the hydrogen model binds an exciton by 13.606 eV × μ/ε² = 1644 meV, at a radius of 0.529 Å × ε/μ = 1.5 Å. That radius is under 8 Å, the least at which the model is trusted here, so the number only says that the exciton is tightly bound.

#### Error bars

Each value was found again from the coarser mesh's spectrum, and with the gap raised by its own error bar. Its error bar is the root of the sum of the two changes' squares. That covers the sampling of the Brillouin zone alone, and not along a₂ and a₃, where both meshes have the same count. The last column has each value with r²SCAN+rVV10's own gap, and so shows how much it hangs on the functional. Neither covers excitons, local fields or the lattice's motion.

|  | Finer mesh | Coarser mesh | Gap raised by its error bar | ± | With no shift |
| --- | --- | --- | --- | --- | --- |
| Mean electronic permittivity after the shift | 3.011 | 3.005 | 3.008 | 0.006 | 3.214 |
| Least principal permittivity | 2.934 | 2.928 | 2.931 | 0.006 | 3.124 |
| Greatest principal permittivity | 3.070 | 3.065 | 3.067 | 0.006 | 3.282 |
| Mean index at 589 nm | 1.7651 | 1.7635 | 1.7641 | 0.0020 | 1.8357 |
| Birefringence at 589 nm without local fields | 0.0430 | 0.0432 | 0.0429 | 0.0002 | 0.0504 |
| Abbe number | 35.1 | 35.1 | 35.3 | 0.2 | 25.4 |
| Energy at which absorption first reaches 1 per µm (eV) | 4.567 | 4.569 | 4.582 | 0.016 | 3.667 |
| Absorption 0.5 eV above the least direct gap (1/µm) | 0.61 | 1.14 | 0.61 | 0.53 | 0.49 |
| Absorption 1 eV above the least direct gap (1/µm) | 7.31 | 6.40 | 7.31 | 0.91 | 6.00 |
| Reflectance at 589 nm (%) | 7.66 | 7.63 | 7.64 | 0.03 | 8.69 |

The error bar of HSE06's gaps is the 0.0156 eV between its two meshes, and covers the mesh alone.

#### Limits

The shift rests on HSE06. Another hybrid can give another gap, which the error bars don't cover.

The exciton's radius is too small for the hydrogen model, so its binding is only a rough size.

Local fields differ between the axes, so they can change the birefringence by far more than its error bar here. A self-consistent response to a field includes them, and this spectrum doesn't.



Further known sources of error: the limited number of empty bands.

## Carrier masses of Cs6KTlZn6Au4Cl24 (F2)

The bands are VASP's, in r²SCAN, with a Hubbard U where the polymorph has one.

The values are those of one ordering, F2-1, which stands for 94% of the polymorph at 300 K. The other orderings are left out, and so is the scattering by disorder.

### The bands

The cell, in Å, is the one relaxed in r²SCAN+rVV10, with 42 atoms. Tensors below are in its Cartesian frame, directions in square brackets are the nearest short multiples of its vectors, within 8°, and k-points are fractions of its reciprocal vectors.

```
    9.5762    -0.0056    -0.0065
    0.0728    10.0701     0.0557
    2.9737     2.0091    13.0724
```

The density was found in r²SCAN without spin–orbit coupling, in VASP, with plane waves to 500 eV on a 3×3×2 mesh. rVV10, which serves the forces, is left out.

VASP printed these iterations, with the energy, its change and the residuals:

```
       N       E                     dE             d eps       ncg     rms          rms(c)
DAV:   1    -0.681980156131E+03   -0.68198E+03   -0.81803E+00  7260   0.144E+01    0.918E+00
DAV:   2    -0.681984550518E+03   -0.43944E-02   -0.69852E-01  8550   0.809E+00    0.575E+00
DAV:   3    -0.681970504527E+03    0.14046E-01   -0.14552E-01  8325   0.433E+00    0.917E-01
DAV:   4    -0.681975666186E+03   -0.51617E-02   -0.86281E-02  8400   0.284E+00    0.550E-01
DAV:   5    -0.681974093300E+03    0.15729E-02   -0.84129E-03  8640   0.774E-01    0.421E-01
DAV:   6    -0.681973393844E+03    0.69946E-03   -0.76095E-03  8325   0.567E-01    0.130E-01
DAV:   7    -0.681973404053E+03   -0.10208E-04   -0.10999E-03  7050   0.281E-01    0.106E-01
DAV:   8    -0.681973363445E+03    0.40608E-04   -0.79679E-05  3750   0.855E-02    0.665E-02
DAV:   9    -0.681973299184E+03    0.64261E-04   -0.13876E-04  3780   0.876E-02    0.307E-02
DAV:  10    -0.681973314729E+03   -0.15545E-04   -0.33048E-04  4635   0.991E-02    0.258E-02
DAV:  11    -0.681973324193E+03   -0.94638E-05   -0.68408E-05  3315   0.603E-02    0.204E-02
DAV:  12    -0.681973328711E+03   -0.45180E-05   -0.43728E-05  3300   0.545E-02
   1 F= -.68197333E+03 E0= -.68197333E+03  d E =-.316258E-46
```

Transport needs the bands' slopes within a few kT of each edge, which a uniform mesh smooths over where a valley is narrow. So the levels were found on a 6×4×4 mesh, and its spacing was then halved, up to three times, wherever a band bends sharply near an edge. That gave 127 distinct k-points, 52 of them on the uniform mesh. 21 valence and 5 conduction bands come within 1.2 eV of the edges, and BoltzTraP2 fitted each by a Fourier series that reaches 103 Å in real space. The density, the levels and the fit took 6461 s on 60 CPUs (AMD EPYC).

These are the levels in eV that VASP returned at those k-points, beginning with the nearest to either edge. V1 is the highest valence level and C1 the lowest conduction level.

| k | V3 | V2 | V1 | C1 | C2 | C3 |
| --- | --- | --- | --- | --- | --- | --- |
| (0, 0.5, 0.5) | 0.4322 | 0.5064 | 0.5919 | 4.2208 | 4.8663 | 5.0482 |
| (0, 0, 0) | 0.4189 | 0.5243 | 0.5576 | 4.2003 | 4.7763 | 5.0208 |
| (0, 0.5, 0.375) | 0.4316 | 0.5069 | 0.5903 | 4.2182 | 4.8753 | 5.0543 |
| (0, 0.125, 0) | 0.4208 | 0.5203 | 0.5623 | 4.2019 | 4.7960 | 5.0258 |
| (0.083, 0.5, 0.5) | 0.4325 | 0.5038 | 0.5889 | 4.2348 | 4.8669 | 5.0451 |
| (0, 0.375, 0.5) | 0.4309 | 0.5075 | 0.5885 | 4.2288 | 4.8434 | 5.0337 |
| (0, 0.375, 0.125) | 0.4275 | 0.5099 | 0.5808 | 4.2040 | 4.8820 | 5.0840 |
| (0, 0.375, 0.375) | 0.4299 | 0.5079 | 0.5878 | 4.2211 | 4.8419 | 5.0430 |
| (0, 0.25, 0) | 0.4246 | 0.5139 | 0.5713 | 4.2041 | 4.8476 | 5.0460 |
| (0, 0.5, 0) | 0.4283 | 0.5094 | 0.5812 | 4.2041 | 4.9257 | 5.1094 |
| (0, 0.25, 0.125) | 0.4242 | 0.5136 | 0.5736 | 4.2042 | 4.8236 | 5.0557 |
| (0.083, 0.5, −0.375) | 0.4319 | 0.5044 | 0.5875 | 4.2332 | 4.8683 | 5.0536 |
| (0, 0.375, 0) | 0.4275 | 0.5103 | 0.5785 | 4.2045 | 4.9031 | 5.0844 |
| (0.083, 0.5, 0.375) | 0.4317 | 0.5043 | 0.5872 | 4.2312 | 4.8822 | 5.0493 |
| (0, 0.5, 0.25) | 0.4301 | 0.5081 | 0.5866 | 4.2122 | 4.8966 | 5.0713 |
| (0, 0.375, −0.375) | 0.4308 | 0.5080 | 0.5863 | 4.2290 | 4.8642 | 5.0328 |
| (0.083, 0.375, 0.5) | 0.4301 | 0.5038 | 0.5863 | 4.2333 | 4.8480 | 5.0496 |
| (0.083, 0.375, 0.375) | 0.4289 | 0.5040 | 0.5856 | 4.2250 | 4.8546 | 5.0528 |
| (0, 0.5, 0.125) | 0.4288 | 0.5090 | 0.5828 | 4.2064 | 4.9174 | 5.0948 |
| (0, 0.125, 0.125) | 0.4207 | 0.5200 | 0.5642 | 4.2065 | 4.7807 | 5.0206 |
| (0.083, 0.25, 0.125) | 0.4223 | 0.5089 | 0.5733 | 4.2068 | 4.8501 | 5.0348 |
| (0, 0.375, 0.25) | 0.4285 | 0.5090 | 0.5846 | 4.2107 | 4.8578 | 5.0618 |
| (0.083, −0.375, −0.375) | 0.4314 | 0.5065 | 0.5842 | 4.2459 | 4.8318 | 5.0219 |
| (0.083, 0.5, −0.25) | 0.4304 | 0.5057 | 0.5838 | 4.2276 | 4.8847 | 5.0726 |
| (0.083, 0.5, 0.25) | 0.4302 | 0.5056 | 0.5834 | 4.2250 | 4.9050 | 5.0669 |
| (0.083, 0.375, 0.25) | 0.4274 | 0.5051 | 0.5827 | 4.2157 | 4.8759 | 5.0632 |
| (0, 0.375, −0.25) | 0.4297 | 0.5091 | 0.5824 | 4.2218 | 4.8932 | 5.0398 |
| (0.083, −0.375, 0.375) | 0.4319 | 0.5064 | 0.5822 | 4.2497 | 4.8672 | 5.0147 |
| (0.083, 0.125, 0.125) | 0.4191 | 0.5147 | 0.5639 | 4.2097 | 4.8006 | 5.0099 |
| (0.083, 0.25, 0) | 0.4230 | 0.5101 | 0.5714 | 4.2103 | 4.8735 | 5.0116 |
| (0.083, 0.125, 0) | 0.4194 | 0.5161 | 0.5625 | 4.2105 | 4.8171 | 4.9816 |
| (0.083, 0.375, −0.25) | 0.4290 | 0.5061 | 0.5809 | 4.2302 | 4.8863 | 5.0594 |
| (0.083, 0.375, 0.125) | 0.4264 | 0.5064 | 0.5793 | 4.2110 | 4.9005 | 5.0739 |
| (0.083, −0.375, −0.25) | 0.4299 | 0.5077 | 0.5808 | 4.2352 | 4.8404 | 5.0427 |
| (0.167, 0.5, 0.5) | 0.4331 | 0.4967 | 0.5806 | 4.2751 | 4.8665 | 5.0400 |
| (0, 0, 0.125) | 0.4199 | 0.5240 | 0.5586 | 4.2115 | 4.7751 | 4.9878 |
| (0, 0.375, −0.125) | 0.4284 | 0.5100 | 0.5791 | 4.2117 | 4.9096 | 5.0592 |
| (0.083, 0.5, −0.125) | 0.4290 | 0.5069 | 0.5800 | 4.2215 | 4.9058 | 5.0975 |
| (0, 0.25, 0.5) | 0.4283 | 0.5114 | 0.5798 | 4.2501 | 4.7972 | 4.9824 |
| (0.083, 0.5, 0.125) | 0.4289 | 0.5067 | 0.5797 | 4.2197 | 4.9204 | 5.0951 |
| (0, 0.25, 0.375) | 0.4268 | 0.5119 | 0.5795 | 4.2364 | 4.7896 | 5.0034 |
| (0.083, 0.375, 0) | 0.4265 | 0.5073 | 0.5774 | 4.2133 | 4.9152 | 5.0736 |
| (0.083, 0.5, 0) | 0.4284 | 0.5072 | 0.5783 | 4.2183 | 4.9202 | 5.1143 |
| (0.083, 0.25, 0.375) | 0.4251 | 0.5070 | 0.5780 | 4.2330 | 4.8067 | 5.0292 |
| (0.083, 0.375, −0.125) | 0.4276 | 0.5072 | 0.5780 | 4.2211 | 4.9097 | 5.0661 |
| (0.083, −0.375, 0.25) | 0.4309 | 0.5075 | 0.5780 | 4.2407 | 4.8907 | 5.0343 |
| (0, 0.25, −0.375) | 0.4287 | 0.5118 | 0.5775 | 4.2494 | 4.8266 | 4.9680 |
| (0, 0.25, 0.25) | 0.4251 | 0.5128 | 0.5770 | 4.2172 | 4.8014 | 5.0302 |
| (0.083, −0.375, −0.125) | 0.4289 | 0.5087 | 0.5766 | 4.2265 | 4.8603 | 5.0707 |
| (0.083, 0.25, 0.25) | 0.4232 | 0.5077 | 0.5760 | 4.2158 | 4.8247 | 5.0397 |
| (0.167, 0.5, −0.25) | 0.4312 | 0.4989 | 0.5760 | 4.2697 | 4.8728 | 5.0640 |
| (0.083, 0, 0) | 0.4190 | 0.5215 | 0.5555 | 4.2161 | 4.7785 | 4.9838 |
| (0, 0.125, −0.125) | 0.4225 | 0.5200 | 0.5626 | 4.2165 | 4.8085 | 4.9774 |
| (0, 0.25, −0.125) | 0.4261 | 0.5137 | 0.5714 | 4.2167 | 4.8653 | 5.0025 |
| (0.167, 0.5, 0.25) | 0.4303 | 0.4992 | 0.5751 | 4.2644 | 4.9033 | 5.0708 |
| (0.083, −0.375, 0.125) | 0.4296 | 0.5084 | 0.5745 | 4.2306 | 4.8949 | 5.0698 |
| (0, 0.25, −0.25) | 0.4278 | 0.5128 | 0.5740 | 4.2352 | 4.8601 | 4.9690 |
| (0.083, −0.375, 0) | 0.4288 | 0.5089 | 0.5740 | 4.2247 | 4.8816 | 5.0911 |
| (0.083, 0.25, −0.25) | 0.4266 | 0.5096 | 0.5736 | 4.2415 | 4.8587 | 4.9861 |
| (0.083, −0.25, 0.375) | 0.4303 | 0.5104 | 0.5729 | 4.2730 | 4.8256 | 4.9531 |
| (0.083, −0.25, −0.25) | 0.4272 | 0.5126 | 0.5728 | 4.2491 | 4.7823 | 4.9936 |
| (0.167, 0.25, 0.5) | 0.4260 | 0.4991 | 0.5716 | 4.2725 | 4.8195 | 5.0384 |
| (0.083, 0.25, −0.125) | 0.4247 | 0.5104 | 0.5715 | 4.2245 | 4.8811 | 4.9877 |
| (0.083, 0, 0.125) | 0.4199 | 0.5198 | 0.5563 | 4.2211 | 4.7759 | 5.0019 |
| (0.167, 0.5, 0) | 0.4288 | 0.5011 | 0.5706 | 4.2595 | 4.9065 | 5.1120 |
| (0.167, 0.25, 0.25) | 0.4216 | 0.4992 | 0.5699 | 4.2437 | 4.8487 | 5.0204 |
| (0, 0.125, 0.375) | 0.4248 | 0.5183 | 0.5692 | 4.2575 | 4.7562 | 4.9398 |
| (0.083, −0.25, 0.25) | 0.4294 | 0.5113 | 0.5688 | 4.2559 | 4.8440 | 4.9824 |
| (0.083, −0.25, −0.125) | 0.4263 | 0.5133 | 0.5687 | 4.2328 | 4.7989 | 5.0252 |
| (0, 0.125, −0.375) | 0.4266 | 0.5182 | 0.5678 | 4.2684 | 4.7898 | 4.9004 |
| (0.083, 0.125, 0.375) | 0.4236 | 0.5131 | 0.5678 | 4.2535 | 4.7699 | 4.9741 |
| (0.167, 0.25, −0.25) | 0.4259 | 0.5027 | 0.5677 | 4.2727 | 4.8514 | 5.0195 |
| (0.167, −0.25, 0.5) | 0.4318 | 0.5046 | 0.5673 | 4.3321 | 4.7858 | 4.9375 |
| (0.083, −0.125, 0) | 0.4224 | 0.5195 | 0.5573 | 4.2247 | 4.7777 | 5.0108 |
| (0, 0.125, 0.25) | 0.4224 | 0.5192 | 0.5670 | 4.2288 | 4.7657 | 4.9794 |
| (0.083, 0.125, 0.25) | 0.4208 | 0.5135 | 0.5660 | 4.2268 | 4.7833 | 5.0054 |
| (0.167, 0.25, 0) | 0.4218 | 0.5027 | 0.5659 | 4.2444 | 4.8856 | 4.9941 |
| (0.083, −0.25, 0) | 0.4267 | 0.5132 | 0.5658 | 4.2285 | 4.8197 | 5.0510 |
| (0.083, −0.25, 0.125) | 0.4280 | 0.5124 | 0.5658 | 4.2378 | 4.8378 | 5.0323 |
| (0, 0.125, −0.25) | 0.4249 | 0.5191 | 0.5649 | 4.2434 | 4.8112 | 4.9228 |
| (0.083, 0.125, −0.25) | 0.4240 | 0.5164 | 0.5647 | 4.2551 | 4.8193 | 4.9139 |
| (0, 0, 0.5) | 0.4262 | 0.5216 | 0.5645 | 4.2865 | 4.7536 | 4.8760 |
| (0.167, −0.25, −0.25) | 0.4293 | 0.5069 | 0.5642 | 4.3094 | 4.7643 | 4.9539 |
| (0.083, −0.125, 0.375) | 0.4278 | 0.5160 | 0.5637 | 4.2864 | 4.7850 | 4.9070 |
| (0, 0, 0.375) | 0.4251 | 0.5220 | 0.5635 | 4.2721 | 4.7602 | 4.8906 |
| (0.083, 0.125, −0.125) | 0.4214 | 0.5169 | 0.5628 | 4.2286 | 4.8279 | 4.9408 |
| (0.083, −0.125, −0.25) | 0.4240 | 0.5193 | 0.5632 | 4.2609 | 4.7538 | 4.9382 |
| (0, 0, 0.25) | 0.4225 | 0.5230 | 0.5610 | 4.2402 | 4.7701 | 4.9328 |
| (0.083, 0, 0.375) | 0.4251 | 0.5180 | 0.5610 | 4.2773 | 4.7621 | 4.9178 |
| (0.083, −0.125, 0.25) | 0.4261 | 0.5167 | 0.5602 | 4.2589 | 4.7938 | 4.9547 |
| (0.083, −0.125, −0.125) | 0.4224 | 0.5200 | 0.5597 | 4.2350 | 4.7652 | 4.9764 |
| (0.167, −0.25, 0.25) | 0.4312 | 0.5057 | 0.5596 | 4.3038 | 4.8132 | 5.0056 |
| (0.083, 0, −0.125) | 0.4202 | 0.5224 | 0.5566 | 4.2325 | 4.7782 | 4.9423 |
| (0.083, 0, −0.25) | 0.4227 | 0.5218 | 0.5593 | 4.2632 | 4.7727 | 4.9012 |
| (0.083, 0, 0.25) | 0.4224 | 0.5184 | 0.5586 | 4.2453 | 4.7706 | 4.9676 |
| (0.083, −0.125, 0.125) | 0.4239 | 0.5181 | 0.5576 | 4.2342 | 4.7885 | 5.0088 |
| (0.333, 0.5, 0.5) | 0.4334 | 0.4799 | 0.5576 | 4.4113 | 4.8413 | 5.0449 |
| (0.167, −0.25, 0) | 0.4288 | 0.5078 | 0.5565 | 4.2829 | 4.7909 | 5.0099 |
| (0.167, 0, 0.5) | 0.4265 | 0.5110 | 0.5562 | 4.3312 | 4.7572 | 4.9113 |
| (0.333, 0.5, −0.25) | 0.4327 | 0.4803 | 0.5546 | 4.4106 | 4.8400 | 5.0335 |
| (0.167, 0, −0.25) | 0.4229 | 0.5153 | 0.5531 | 4.3104 | 4.7739 | 4.8827 |
| (0.333, 0.5, 0.25) | 0.4304 | 0.4834 | 0.5531 | 4.4009 | 4.8629 | 5.0769 |
| (0.167, 0, 0.25) | 0.4225 | 0.5096 | 0.5527 | 4.2791 | 4.7716 | 4.9739 |
| (0.333, 0.25, 0.5) | 0.4255 | 0.4838 | 0.5512 | 4.3858 | 4.8268 | 5.0249 |
| (0.333, 0.5, 0) | 0.4296 | 0.4838 | 0.5501 | 4.4003 | 4.8614 | 5.0547 |
| (0.167, 0, 0) | 0.4191 | 0.5139 | 0.5494 | 4.2613 | 4.7825 | 4.9325 |
| (0.333, 0.25, 0.25) | 0.4203 | 0.4828 | 0.5493 | 4.3667 | 4.8536 | 4.9817 |
| (0.333, 0.25, −0.25) | 0.4266 | 0.4868 | 0.5470 | 4.3930 | 4.8184 | 5.0463 |
| (0.333, −0.25, 0.5) | 0.4324 | 0.4887 | 0.5466 | 4.4922 | 4.7127 | 4.9492 |
| (0.5, 0.5, 0.5) | 0.4327 | 0.4743 | 0.5459 | 4.5121 | 4.7960 | 5.0541 |
| (0.333, 0.25, 0) | 0.4217 | 0.4859 | 0.5449 | 4.3738 | 4.8400 | 5.0004 |
| (0.333, −0.25, −0.25) | 0.4301 | 0.4875 | 0.5436 | 4.4879 | 4.6981 | 4.9192 |
| (0.5, 0.5, 0.25) | 0.4314 | 0.4744 | 0.5432 | 4.5094 | 4.8022 | 5.0336 |
| (0.5, 0.5, 0) | 0.4297 | 0.4748 | 0.5405 | 4.5068 | 4.8078 | 5.0212 |
| (0.333, −0.25, 0.25) | 0.4329 | 0.4906 | 0.5398 | 4.4647 | 4.7225 | 4.9897 |
| (0.333, 0, 0.5) | 0.4264 | 0.4945 | 0.5395 | 4.4511 | 4.7276 | 4.9386 |
| (0.5, 0.25, 0.5) | 0.4282 | 0.4816 | 0.5383 | 4.5326 | 4.7265 | 4.9775 |
| (0.333, −0.25, 0) | 0.4305 | 0.4892 | 0.5368 | 4.4595 | 4.7097 | 4.9550 |
| (0.333, 0, 0.25) | 0.4226 | 0.4919 | 0.5358 | 4.4125 | 4.7461 | 4.9251 |
| (0.5, 0.25, 0.25) | 0.4241 | 0.4783 | 0.5357 | 4.5219 | 4.7345 | 4.9422 |
| (0.333, 0, −0.25) | 0.4222 | 0.4968 | 0.5347 | 4.4493 | 4.7290 | 4.8974 |
| (0.5, 0.25, −0.25) | 0.4299 | 0.4823 | 0.5334 | 4.5388 | 4.7061 | 5.0006 |
| (0.333, 0, 0) | 0.4185 | 0.4941 | 0.5309 | 4.4102 | 4.7504 | 4.8860 |
| (0.5, 0.25, 0) | 0.4258 | 0.4790 | 0.5307 | 4.5284 | 4.7104 | 4.9671 |
| (0.5, 0, 0.5) | 0.4258 | 0.4897 | 0.5305 | 4.5607 | 4.6621 | 4.9372 |
| (0.5, 0, 0.25) | 0.4214 | 0.4875 | 0.5257 | 4.5433 | 4.6706 | 4.9164 |
| (0.5, 0, 0) | 0.4170 | 0.4850 | 0.5208 | 4.5288 | 4.6763 | 4.8956 |

BoltzTraP2 returned 0.5919 eV for the valence band's top and 4.2000 eV for the conduction band's bottom. Their difference is a gap of 3.608 eV, against 3.576 eV in the run that relaxed the cell, which had rVV10 and other settings. A semilocal gap is too narrow, and a hybrid functional widens it by mixing in exact exchange. In separate runs in our DFT code, the dielectric-dependent hybrid of r²SCAN made this state's gap 2.541 eV wider than r²SCAN did, so for transport the two sides were moved that much further apart. That matters only for carriers that heat excites across it, and leaves the masses as they are.

A series can swing between its points, so 32 further k-points beside the edges were calculated and kept out of the fit:

| k | V1 calculated | V1 fitted | C1 calculated | C1 fitted |
| --- | --- | --- | --- | --- |
| (−0.007, 0.007, −0.018) | 0.5576 | 0.5576 | 4.2006 | 4.2007 |
| (0.019, −0.039, −0.013) | 0.5578 | 0.5578 | 4.2019 | 4.2019 |
| (−0.047, −0.024, 0.048) | 0.5576 | 0.5576 | 4.2080 | 4.2080 |
| (0.038, −0.102, 0.088) | 0.5593 | 0.5593 | 4.2140 | 4.2141 |
| (−0.007, 0.257, −0.018) | 0.5714 | 0.5714 | 4.2061 | 4.2061 |
| (0.019, 0.211, −0.013) | 0.5689 | 0.5689 | 4.2033 | 4.2032 |
| (−0.047, 0.226, 0.048) | 0.5677 | 0.5677 | 4.2133 | 4.2134 |
| (0.038, 0.148, 0.088) | 0.5658 | 0.5658 | 4.2009 | 4.2008 |
| (−0.007, 0.257, 0.232) | 0.5769 | 0.5769 | 4.2158 | 4.2158 |
| (0.019, 0.211, 0.237) | 0.5738 | 0.5738 | 4.2152 | 4.2151 |
| (−0.047, 0.226, 0.298) | 0.5746 | 0.5745 | 4.2423 | 4.2424 |
| (0.038, 0.148, 0.338) | 0.5705 | 0.5705 | 4.2403 | 4.2403 |
| (−0.007, 0.257, 0.482) | 0.5804 | 0.5804 | 4.2489 | 4.2488 |
| (0.019, 0.211, 0.487) | 0.5767 | 0.5767 | 4.2543 | 4.2546 |
| (−0.047, 0.226, −0.452) | 0.5754 | 0.5754 | 4.2686 | 4.2678 |
| (0.038, 0.148, −0.412) | 0.5703 | 0.5703 | 4.2680 | 4.2682 |
| (−0.007, −0.493, −0.018) | 0.5812 | 0.5812 | 4.2042 | 4.2042 |
| (0.019, 0.461, −0.013) | 0.5809 | 0.5809 | 4.2047 | 4.2047 |
| (−0.047, 0.476, 0.048) | 0.5803 | 0.5803 | 4.2096 | 4.2096 |
| (0.038, 0.398, 0.088) | 0.5807 | 0.5807 | 4.2039 | 4.2040 |
| (−0.007, −0.493, 0.232) | 0.5859 | 0.5859 | 4.2118 | 4.2118 |
| (0.019, 0.461, 0.237) | 0.5861 | 0.5861 | 4.2100 | 4.2100 |
| (−0.047, 0.476, 0.298) | 0.5873 | 0.5873 | 4.2200 | 4.2200 |
| (0.038, 0.398, 0.338) | 0.5876 | 0.5876 | 4.2159 | 4.2160 |
| (−0.007, −0.493, 0.482) | 0.5918 | 0.5918 | 4.2209 | 4.2209 |
| (0.019, 0.461, 0.487) | 0.5915 | 0.5915 | 4.2215 | 4.2214 |
| (−0.047, 0.476, −0.452) | 0.5904 | 0.5903 | 4.2264 | 4.2264 |
| (0.038, 0.398, −0.412) | 0.5881 | 0.5881 | 4.2268 | 4.2269 |
| (0.159, −0.493, 0.482) | 0.5813 | 0.5813 | 4.2714 | 4.2717 |
| (0.185, 0.461, 0.487) | 0.5783 | 0.5783 | 4.2812 | 4.2798 |
| (0.12, 0.476, −0.452) | 0.5857 | 0.5857 | 4.2473 | 4.2471 |
| (0.205, 0.398, −0.412) | 0.5740 | 0.5741 | 4.2906 | 4.2872 |

Over all the bands, weighted by how near each level is to its edge, the root mean square miss is 0.3 meV. The series doesn't overshoot the calculated edges.

### Valleys and band edges

A valley is a minimum of a band's distance from the gap. Minima with a barrier of under 15 meV between them count as one valley, which is placed at a point of symmetry if it holds one, and its depth is that of its lowest point. These lie within 0.3 eV of their edge. Copies are those that symmetry makes, less any that are joined in that way, and more copies or bands hold more carriers at the same energy.

| Carriers | k | Depth (eV) | Copies | Bands |
| --- | --- | --- | --- | --- |
| holes | (0, 0.5, 0.5) | 0.000 | 1 | 1 |
| holes | (0, 0, 0) | 0.068 | 1 | 1 |
| holes | (0.5, 0.5, 0.5) | 0.157 | 1 | 1 |
| holes | (0, 0.5, 0) | 0.202 | 1 | 1 |
| electrons | (0, 0, 0) | 0.000 | 1 | 1 |

The highest valence band is 0.07 eV wide among the calculated points, and the lowest conduction band 0.36 eV.

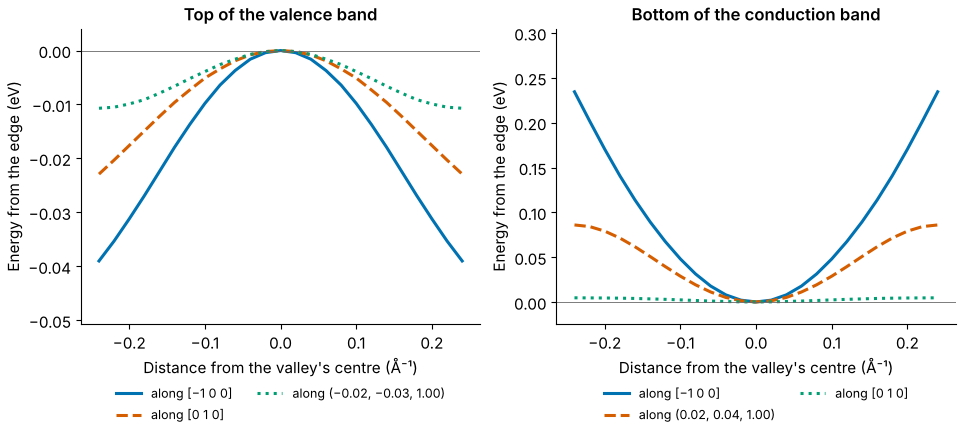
The interpolated bands of Cs6KTlZn6Au4Cl24 (F2) near each edge, in r²SCAN, along the three principal axes of that side's conductivity. Thick lines are the band at the edge, and thin ones any of the next three that come into view. The two panels have their own scales.

The band at the holes' edge, in eV from that edge, through k = (0, 0.5, 0.5):

| Distance (Å⁻¹) | Along [−1 0 0] | Along [0 1 0] | Along (−0.02, −0.03, 1.00) |
| --- | --- | --- | --- |
| −0.24 | −0.0390 | −0.0229 | −0.0107 |
| −0.22 | −0.0353 | −0.0203 | −0.0105 |
| −0.20 | −0.0312 | −0.0176 | −0.0099 |
| −0.18 | −0.0269 | −0.0149 | −0.0091 |
| −0.16 | −0.0224 | −0.0122 | −0.0079 |
| −0.14 | −0.0179 | −0.0096 | −0.0066 |
| −0.12 | −0.0137 | −0.0073 | −0.0052 |
| −0.10 | −0.0098 | −0.0051 | −0.0039 |
| −0.08 | −0.0064 | −0.0034 | −0.0026 |
| −0.06 | −0.0037 | −0.0019 | −0.0016 |
| −0.04 | −0.0016 | −0.0008 | −0.0007 |
| −0.02 | −0.0004 | −0.0002 | −0.0002 |
| 0.00 | 0.0000 | 0.0000 | 0.0000 |
| 0.02 | −0.0004 | −0.0002 | −0.0002 |
| 0.04 | −0.0016 | −0.0008 | −0.0007 |
| 0.06 | −0.0037 | −0.0019 | −0.0016 |
| 0.08 | −0.0064 | −0.0034 | −0.0026 |
| 0.10 | −0.0098 | −0.0051 | −0.0039 |
| 0.12 | −0.0137 | −0.0073 | −0.0052 |
| 0.14 | −0.0179 | −0.0096 | −0.0066 |
| 0.16 | −0.0224 | −0.0122 | −0.0079 |
| 0.18 | −0.0269 | −0.0149 | −0.0091 |
| 0.20 | −0.0312 | −0.0176 | −0.0099 |
| 0.22 | −0.0353 | −0.0203 | −0.0105 |
| 0.24 | −0.0390 | −0.0229 | −0.0107 |

Its rise is its mean move away from the gap at ±0.04 Å⁻¹, and a parabola has m/mₑ = 3.81 eV Å² × k² over that rise. These masses are the fitted series' at this one point, and the next section's average over all the warm carriers.

| Along | Rise (meV) | Mass (mₑ) |
| --- | --- | --- |
| [−1 0 0] | 1.60 | 3.8 |
| [0 1 0] | 0.80 | 7.6 |
| (−0.02, −0.03, 1.00) | 0.70 | 8.7 |

The band at the electrons' edge, in eV from that edge, through k = (0, 0, 0):

| Distance (Å⁻¹) | Along [−1 0 0] | Along (0.02, 0.04, 1.00) | Along [0 1 0] |
| --- | --- | --- | --- |
| −0.24 | 0.2345 | 0.0861 | 0.0049 |
| −0.22 | 0.2020 | 0.0843 | 0.0048 |
| −0.20 | 0.1705 | 0.0792 | 0.0047 |
| −0.18 | 0.1409 | 0.0715 | 0.0045 |
| −0.16 | 0.1139 | 0.0618 | 0.0042 |
| −0.14 | 0.0895 | 0.0509 | 0.0037 |
| −0.12 | 0.0676 | 0.0397 | 0.0032 |
| −0.10 | 0.0482 | 0.0290 | 0.0026 |
| −0.08 | 0.0315 | 0.0194 | 0.0019 |
| −0.06 | 0.0180 | 0.0114 | 0.0013 |
| −0.04 | 0.0082 | 0.0053 | 0.0008 |
| −0.02 | 0.0023 | 0.0016 | 0.0004 |
| 0.00 | 0.0003 | 0.0003 | 0.0003 |
| 0.02 | 0.0023 | 0.0016 | 0.0004 |
| 0.04 | 0.0082 | 0.0053 | 0.0008 |
| 0.06 | 0.0180 | 0.0114 | 0.0013 |
| 0.08 | 0.0315 | 0.0194 | 0.0019 |
| 0.10 | 0.0482 | 0.0290 | 0.0026 |
| 0.12 | 0.0676 | 0.0397 | 0.0032 |
| 0.14 | 0.0895 | 0.0509 | 0.0037 |
| 0.16 | 0.1139 | 0.0618 | 0.0042 |
| 0.18 | 0.1409 | 0.0715 | 0.0045 |
| 0.20 | 0.1705 | 0.0792 | 0.0047 |
| 0.22 | 0.2020 | 0.0843 | 0.0048 |
| 0.24 | 0.2345 | 0.0861 | 0.0049 |

Its rises and masses are found in the same way.

| Along | Rise (meV) | Mass (mₑ) |
| --- | --- | --- |
| [−1 0 0] | 7.90 | 0.77 |
| (0.02, 0.04, 1.00) | 5.00 | 1.2 |
| [0 1 0] | 0.50 | 12 |

### Effective masses

The mass that counts for conduction averages over every valley and band that the carriers occupy. With one time τ between collisions, σ = ne²τ/m, so the calculated σ/τ and n give the tensor 1/m without any knowledge of τ.

For holes at 300 K, BoltzTraP2 returned these densities and conductivities, with σ/τ in 10¹⁶ S/(m s):

| Fermi level into the band (eV) | Holes per cm³ | xx | xy | xz | yy | yz | zz |
| --- | --- | --- | --- | --- | --- | --- | --- |
| −0.280 | 1.01×10¹⁶ | 0.0026 | 0.0001 | 0.0000 | 0.0009 | 0.0000 | 0.0002 |
| −0.260 | 2.18×10¹⁶ | 0.0056 | 0.0003 | 0.0001 | 0.0019 | 0.0000 | 0.0005 |
| −0.240 | 4.73×10¹⁶ | 0.0121 | 0.0007 | 0.0002 | 0.0042 | 0.0001 | 0.0011 |
| −0.220 | 1.03×10¹⁷ | 0.0262 | 0.0015 | 0.0005 | 0.0091 | 0.0002 | 0.0023 |
| −0.200 | 2.22×10¹⁷ | 0.0568 | 0.0032 | 0.0010 | 0.0197 | 0.0005 | 0.0050 |
| −0.180 | 4.82×10¹⁷ | 0.1230 | 0.0069 | 0.0022 | 0.0428 | 0.0010 | 0.0108 |
| −0.160 | 1.04×10¹⁸ | 0.2664 | 0.0150 | 0.0047 | 0.0927 | 0.0022 | 0.0235 |
| −0.140 | 2.26×10¹⁸ | 0.5765 | 0.0325 | 0.0102 | 0.2005 | 0.0047 | 0.0508 |
| −0.120 | 4.89×10¹⁸ | 1.2452 | 0.0700 | 0.0220 | 0.4329 | 0.0101 | 0.1096 |
| −0.100 | 1.06×10¹⁹ | 2.6791 | 0.1500 | 0.0472 | 0.9304 | 0.0218 | 0.2353 |
| −0.080 | 2.27×10¹⁹ | 5.7150 | 0.3174 | 0.1003 | 1.9800 | 0.0468 | 0.4995 |
| −0.060 | 4.82×10¹⁹ | 11.9745 | 0.6537 | 0.2087 | 4.1279 | 0.0995 | 1.0363 |

Between those rows, the 1.0×10¹⁷ holes per cm³ of a net doping of 10¹⁷ have this σ/τ, in the same unit:

```
    0.025525     0.001439     0.000451
    0.001439     0.008883     0.000206
    0.000451     0.000206     0.002251
```

Dividing by ne²/mₑ = 0.2818, also in that unit, gives 1/m in 1/mₑ:

```
    0.09058     0.00511     0.00160
    0.00511     0.03152     0.00073
    0.00160     0.00073     0.00799
```

Its principal masses are 11 along [1 0 0], over 30 along [0 1 0] and over 30 along (−0.02, −0.03, 1.00). The conductivity mass of grains side by side is their harmonic mean, 23.1 mₑ. The Fermi level lies 0.221 eV from the edge, inside the gap, where one parabolic band of free electrons would hold 4.93×10¹⁵ per cm³. The density-of-states mass is therefore (1.00×10¹⁷/4.93×10¹⁵)^(2/3) = 7.44 mₑ.

With four different tenths of the k-points left out of the fit, though never the two at the edges, the conductivity mass is 23.08, 23.05, 23.12 and 23.07. Its largest change, 0.059 mₑ, is taken as the error from the sampling.

For electrons at 300 K, BoltzTraP2 returned these densities and conductivities, with σ/τ in 10¹⁶ S/(m s):

| Fermi level into the band (eV) | Electrons per cm³ | xx | xy | xz | yy | yz | zz |
| --- | --- | --- | --- | --- | --- | --- | --- |
| −0.240 | 1.45×10¹⁶ | 0.0489 | 0.0018 | −0.0007 | 0.0031 | 0.0002 | 0.0088 |
| −0.220 | 3.14×10¹⁶ | 0.1061 | 0.0038 | −0.0015 | 0.0068 | 0.0005 | 0.0190 |
| −0.200 | 6.81×10¹⁶ | 0.2299 | 0.0083 | −0.0032 | 0.0148 | 0.0010 | 0.0412 |
| −0.180 | 1.48×10¹⁷ | 0.4983 | 0.0179 | −0.0070 | 0.0321 | 0.0022 | 0.0892 |
| −0.160 | 3.20×10¹⁷ | 1.0796 | 0.0389 | −0.0152 | 0.0695 | 0.0047 | 0.1931 |
| −0.140 | 6.92×10¹⁷ | 2.3374 | 0.0842 | −0.0329 | 0.1505 | 0.0101 | 0.4180 |
| −0.120 | 1.50×10¹⁸ | 5.0541 | 0.1821 | −0.0710 | 0.3254 | 0.0218 | 0.9028 |
| −0.100 | 3.23×10¹⁸ | 10.8971 | 0.3929 | −0.1528 | 0.7018 | 0.0467 | 1.9421 |
| −0.080 | 6.92×10¹⁸ | 23.3522 | 0.8429 | −0.3258 | 1.5054 | 0.0987 | 4.1416 |
| −0.060 | 1.47×10¹⁹ | 49.4133 | 1.7876 | −0.6827 | 3.1913 | 0.2033 | 8.6741 |
| −0.040 | 3.03×10¹⁹ | 101.9540 | 3.7019 | −1.3802 | 6.6072 | 0.3965 | 17.5251 |
| −0.020 | 5.99×10¹⁹ | 200.8470 | 7.3206 | −2.6135 | 13.0852 | 0.6976 | 33.1455 |

Between those rows, the 1.0×10¹⁷ electrons per cm³ of a net doping of 10¹⁷ have this σ/τ, in the same unit:

```
    0.3378     0.0122    -0.0048
    0.0122     0.0217     0.0015
   -0.0048     0.0015     0.0604
```

Dividing by ne²/mₑ = 0.2818, also in that unit, gives 1/m in 1/mₑ:

```
    1.199     0.043    -0.017
    0.043     0.077     0.005
   -0.017     0.005     0.215
```

Its principal masses are 0.83 along [1 0 0], 4.7 along (0.02, 0.04, 1.00) and 13 along [0 1 0]. The conductivity mass of grains side by side is their harmonic mean, 2.01 mₑ. The Fermi level lies 0.190 eV from the edge, inside the gap, where one parabolic band of free electrons would hold 1.61×10¹⁶ per cm³. The density-of-states mass is therefore (1.00×10¹⁷/1.61×10¹⁶)^(2/3) = 3.38 mₑ.

With four different tenths of the k-points left out of the fit, though never the two at the edges, the conductivity mass is 2.017, 2.005, 2.017 and 2.017. Its largest change, 0.0081 mₑ, is taken as the error from the sampling. BoltzTraP2's four fits and sums, for both carriers, took 13 s on 4 CPUs (AMD EPYC).

Hotter carriers reach further from the edge, where a band is no longer a parabola and other valleys begin:

| Carriers | T (K) | Lightest | Middle | Heaviest | Conductivity mass | Density-of-states mass |
| --- | --- | --- | --- | --- | --- | --- |
| holes | 300 | 11.0 | over 30 | over 30 | 23.1 | 7.44 |
| holes | 600 | 23.9 | over 30 | over 30 | over 30 | 6.46 |
| holes | 900 | over 30 | over 30 | over 30 | over 30 | 5.72 |
| electrons | 300 | 0.833 | 4.66 | 13.3 | 2.01 | 3.38 |
| electrons | 600 | 0.891 | 8.02 | 14.7 | 2.28 | 2.63 |
| electrons | 900 | 0.984 | 11.8 | 16.3 | 2.58 | 2.21 |

### The undoped crystal

A band holds carriers as N = 2(m kT/2πħ²)^(3/2) levels at its edge would, with m the density-of-states mass above. Heat then excites nᵢ = √(N_c N_v) exp(−E_g/2kT) of each kind. The gap is 3.608 + 2.541 = 6.149 eV, with the correction from the dielectric-dependent hybrid of r²SCAN, and is kept at its value for atoms at rest. Hybrids differ in how much exact exchange they mix in, and so in the gap. In the calculation of this polymorph's optics, HSE06 widens it by 4.487 − 3.570 = 0.917 eV. That would multiply nᵢ at 300 K by exp((2.541 − 0.917) eV/2kT), which is about 4.4×10¹³, and shows how uncertain nᵢ is.

| T (K) | N_c (per cm³) | N_v (per cm³) | E_g/2kT | nᵢ (per cm³) | Fermi level above the valence top (eV) |
| --- | --- | --- | --- | --- | --- |
| 300 | 1.56×10²⁰ | 5.09×10²⁰ | 118.93 | 6.30×10⁻³² | 3.090 |
| 600 | 3.03×10²⁰ | 1.17×10²¹ | 59.46 | 8.89×10⁻⁶ | 3.109 |
| 900 | 4.28×10²⁰ | 1.79×10²¹ | 39.64 | 5300 | 3.130 |

### Limits

A mass's error bar is its largest change when a tenth of the k-points is left out of the fit. That covers the sampling alone, and not the functional or the model. Along (0.02, 0.04, 1.00) and [0 1 0] the electrons' mass is over 3, so their motion that way would be by hopping, and band transport's values along it aren't to be believed. Spin–orbit coupling is left out of F2-1, though heavy elements make up much of a band edge in the run that relaxed the cell, so that side's mass is uncertain. No Boltzmann mobility is given for holes. The holes' conductivity mass is over 3 electron masses, so they would go only about an atomic spacing between collisions, and band transport doesn't describe them. No Boltzmann mobility is given for electrons. It would need the static permittivity and the elastic constants of this cell from DFT. Whether the crystal can be doped is a question for its defects.

## Thermoelectric transport in Cs6KTlZn6Au4Cl24 (F2)

The bands are VASP's, in r²SCAN, with a Hubbard U where the polymorph has one.

The values are those of one ordering, F2-1, which stands for 94% of the polymorph at 300 K. The other orderings are left out, and so is the scattering by disorder. The bands, and any rates of scattering, are those of the calculation of the carriers.

### From the bands alone

The Seebeck coefficient S is the mean entropy that a carrier takes with it, over its charge. It depends on how the time between collisions changes with energy, and not on its size, so with few carriers, all of one kind, the bands nearly settle it. Rigid bands are filled to each doping. Two simple models show how much it hangs on the scattering: one time for all carriers, and a rate in proportion to the density of states, as sound waves give. σ/τ is the conductivity for each second of that one time. A mean S is tr(σS)/tr σ, in which each direction counts by its conductivity, so off-diagonal terms can put it outside the three entries shown. The second model's rate can turn the sign of S, which is that model's doing and no prediction. Where heat excites about as many carriers as the doping gives, electrons and holes cancel in S, which then hangs on the gap and on the ratio of their times.

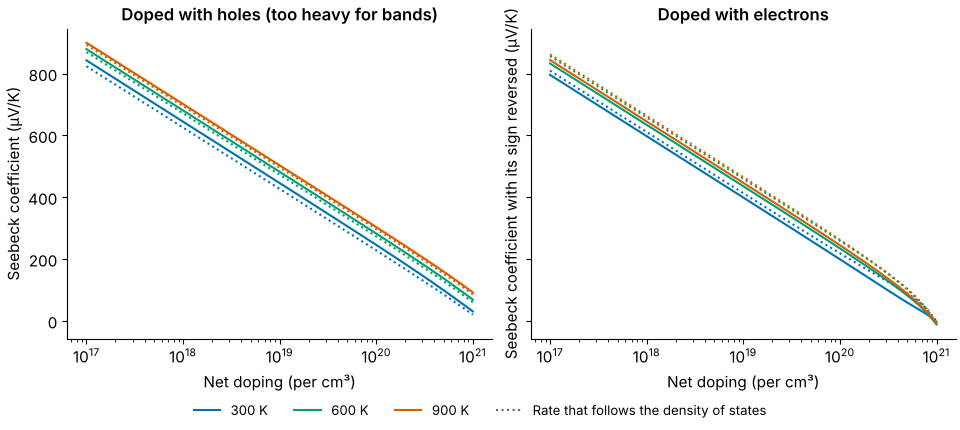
The Seebeck coefficient of Cs6KTlZn6Au4Cl24 (F2) from its bands alone, for grains side by side. Solid lines give every carrier the same time between collisions, and dotted ones a rate of scattering in proportion to the density of states. Where the carriers are too heavy for bands, the values are only formal.

With holes, which are too heavy for band transport, so that these are formal values, BoltzTraP2's sums give the following, with S in μV/K:

| T (K) | Net doping per cm³ | Fermi level into the band (eV) | S xx | S yy | S zz | Mean S | Mean S in the second model | σ/τ (S/(m s)) |
| --- | --- | --- | --- | --- | --- | --- | --- | --- |
| 300 | 10¹⁷ | −0.221 | +849 | +834 | +824 | +843 | +824 | 1.22×10¹⁴ |
| 300 | 3×10¹⁷ | −0.192 | +754 | +739 | +729 | +748 | +729 | 3.67×10¹⁴ |
| 300 | 10¹⁸ | −0.161 | +650 | +635 | +625 | +645 | +626 | 1.22×10¹⁵ |
| 300 | 3×10¹⁸ | −0.133 | +555 | +541 | +531 | +550 | +531 | 3.66×10¹⁵ |
| 300 | 10¹⁹ | −0.101 | +452 | +437 | +427 | +446 | +427 | 1.21×10¹⁶ |
| 300 | 3×10¹⁹ | −0.073 | +356 | +341 | +332 | +351 | +332 | 3.59×10¹⁶ |
| 300 | 10²⁰ | −0.040 | +251 | +236 | +227 | +246 | +228 | 1.14×10¹⁷ |
| 300 | 3×10²⁰ | −0.008 | +152 | +137 | +130 | +147 | +131 | 3.00×10¹⁷ |
| 300 | 10²¹ | +0.039 | +35 | +20 | +15 | +31 | +20 | 5.98×10¹⁷ |
| 600 | 10¹⁷ | −0.484 | +881 | +875 | +876 | +879 | +870 | 5.47×10¹³ |
| 600 | 3×10¹⁷ | −0.427 | +787 | +780 | +781 | +785 | +775 | 1.64×10¹⁴ |
| 600 | 10¹⁸ | −0.365 | +683 | +676 | +677 | +681 | +671 | 5.47×10¹⁴ |
| 600 | 3×10¹⁸ | −0.308 | +588 | +582 | +583 | +586 | +577 | 1.64×10¹⁵ |
| 600 | 10¹⁹ | −0.246 | +484 | +478 | +479 | +482 | +473 | 5.44×10¹⁵ |
| 600 | 3×10¹⁹ | −0.189 | +389 | +383 | +384 | +387 | +378 | 1.62×10¹⁶ |
| 600 | 10²⁰ | −0.125 | +284 | +278 | +280 | +282 | +273 | 5.22×10¹⁶ |
| 600 | 3×10²⁰ | −0.064 | +186 | +180 | +183 | +184 | +175 | 1.42×10¹⁷ |
| 600 | 10²¹ | +0.013 | +69 | +66 | +76 | +69 | +60 | 3.35×10¹⁷ |
| 900 | 10¹⁷ | −0.759 | +900 | +899 | +908 | +900 | +893 | 3.22×10¹³ |
| 900 | 3×10¹⁷ | −0.674 | +805 | +805 | +814 | +805 | +799 | 9.66×10¹³ |
| 900 | 10¹⁸ | −0.581 | +701 | +701 | +710 | +702 | +695 | 3.22×10¹⁴ |
| 900 | 3×10¹⁸ | −0.495 | +607 | +607 | +615 | +607 | +600 | 9.65×10¹⁴ |
| 900 | 10¹⁹ | −0.402 | +503 | +503 | +512 | +503 | +496 | 3.21×10¹⁵ |
| 900 | 3×10¹⁹ | −0.316 | +408 | +408 | +417 | +408 | +402 | 9.55×10¹⁵ |
| 900 | 10²⁰ | −0.222 | +303 | +303 | +313 | +304 | +297 | 3.10×10¹⁶ |
| 900 | 3×10²⁰ | −0.132 | +205 | +206 | +217 | +206 | +199 | 8.62×10¹⁶ |
| 900 | 10²¹ | −0.023 | +90 | +95 | +112 | +92 | +85 | 2.18×10¹⁷ |

With four different tenths of the k-points left out of the fit, the mean S at 300 K and 10¹⁹ holes per cm³ is +446.0, +445.9, +445.9 and +446.0.

With electrons, BoltzTraP2's sums give the following, with S in μV/K:

| T (K) | Net doping per cm³ | Fermi level into the band (eV) | S xx | S yy | S zz | Mean S | Mean S in the second model | σ/τ (S/(m s)) |
| --- | --- | --- | --- | --- | --- | --- | --- | --- |
| 300 | 10¹⁷ | −0.190 | −804 | −805 | −751 | −796 | −810 | 1.40×10¹⁵ |
| 300 | 3×10¹⁷ | −0.162 | −709 | −710 | −656 | −701 | −715 | 4.20×10¹⁵ |
| 300 | 10¹⁸ | −0.130 | −606 | −606 | −553 | −598 | −611 | 1.40×10¹⁶ |
| 300 | 3×10¹⁸ | −0.102 | −511 | −511 | −458 | −503 | −517 | 4.20×10¹⁶ |
| 300 | 10¹⁹ | −0.070 | −407 | −407 | −354 | −399 | −413 | 1.40×10¹⁷ |
| 300 | 3×10¹⁹ | −0.040 | −312 | −311 | −258 | −304 | −320 | 4.16×10¹⁷ |
| 300 | 10²⁰ | −0.003 | −207 | −203 | −149 | −199 | −219 | 1.36×10¹⁸ |
| 300 | 3×10²⁰ | +0.045 | −111 | −98 | −40 | −103 | −130 | 3.83×10¹⁸ |
| 300 | 10²¹ | +0.207 | +2 | −2 | +49 | +3 | +1 | 9.19×10¹⁸ |
| 600 | 10¹⁷ | −0.414 | −840 | −832 | −776 | −833 | −857 | 1.23×10¹⁵ |
| 600 | 3×10¹⁷ | −0.358 | −745 | −738 | −682 | −738 | −762 | 3.70×10¹⁵ |
| 600 | 10¹⁸ | −0.295 | −641 | −634 | −578 | −634 | −658 | 1.23×10¹⁶ |
| 600 | 3×10¹⁸ | −0.238 | −547 | −540 | −483 | −540 | −564 | 3.70×10¹⁶ |
| 600 | 10¹⁹ | −0.175 | −443 | −436 | −379 | −436 | −460 | 1.23×10¹⁷ |
| 600 | 3×10¹⁹ | −0.117 | −347 | −340 | −283 | −340 | −365 | 3.68×10¹⁷ |
| 600 | 10²⁰ | −0.048 | −241 | −234 | −174 | −235 | −259 | 1.21×10¹⁸ |
| 600 | 3×10²⁰ | +0.030 | −140 | −132 | −65 | −134 | −158 | 3.43×10¹⁸ |
| 600 | 10²¹ | +0.210 | +11 | −7 | +75 | +11 | +8 | 7.61×10¹⁸ |
| 900 | 10¹⁷ | −0.648 | −849 | −851 | −791 | −844 | −862 | 1.09×10¹⁵ |
| 900 | 3×10¹⁷ | −0.563 | −754 | −757 | −696 | −749 | −768 | 3.28×10¹⁵ |
| 900 | 10¹⁸ | −0.470 | −650 | −653 | −592 | −646 | −664 | 1.09×10¹⁶ |
| 900 | 3×10¹⁸ | −0.384 | −555 | −559 | −498 | −551 | −569 | 3.27×10¹⁶ |
| 900 | 10¹⁹ | −0.290 | −451 | −455 | −393 | −447 | −465 | 1.09×10¹⁷ |
| 900 | 3×10¹⁹ | −0.203 | −356 | −359 | −298 | −351 | −370 | 3.25×10¹⁷ |
| 900 | 10²⁰ | −0.102 | −249 | −254 | −190 | −245 | −263 | 1.06×10¹⁸ |
| 900 | 3×10²⁰ | +0.006 | −145 | −154 | −83 | −142 | −158 | 2.99×10¹⁸ |
| 900 | 10²¹ | +0.213 | +11 | −61 | +47 | +8 | +7 | 6.23×10¹⁸ |

With four different tenths of the k-points left out of the fit, the mean S at 300 K and 10¹⁹ electrons per cm³ is −399.8, −398.9, −399.4 and −399.2.

### Limits

The error bar on a Seebeck coefficient from the bands alone is its largest change when a tenth of the k-points is left out of the fit. That covers the sampling alone, and not the functional or the model. Along (0.02, 0.04, 1.00) and [0 1 0] the electrons' mass is over 3, so their motion that way would be by hopping, and band transport's values along it aren't to be believed. Spin–orbit coupling is left out of F2-1, though heavy elements make up much of a band edge in the run that relaxed the cell, so that side's mass is uncertain. No power factor is given for holes. The holes' conductivity mass is over 3 electron masses, so they would go only about an atomic spacing between collisions, and band transport doesn't describe them. No power factor is given for electrons. It would need the static permittivity and the elastic constants of this cell from DFT. The holes are so heavy that they may hop, and the Seebeck coefficient of a band then doesn't apply. The bands are taken as rigid, and as they are at 0 K. Whether the crystal can be doped so far, or survives these temperatures, isn't decided here.
